# Simulated properties of Mg5V4SeS12, polymorph S721 (part 2 of 2)

The nominal charges in Mg5V4SeS12 are Mg +2, V +4, Se -2 and S -2. A structure search gave the polymorphs and their orderings their names. “The learned potential” is the interatomic potential of that search. PET-MAD and PET-OMat are open learned potentials, and are named wherever they're used. Our DFT code, like VASP, is a plane-wave DFT code. These logs supplement a report on the compound, whose other calculations supply the inputs that aren't derived here.

S721, an ordered state, as relaxed in r²SCAN+rVV10 with no U, in fractional coordinates:
P1; a 6.998, b 7.336, c 9.628, α 71.2, β 79.7, γ 61.8
Mg 0.920 0.151 0.993
Mg 0.442 0.116 0.977
Mg 0.095 0.650 0.270
Mg 0.757 0.659 0.638
Mg 0.592 0.667 0.287
V 0.097 0.148 0.303
V 0.725 0.182 0.607
V 0.594 0.151 0.313
V 0.271 0.179 0.617
Se 0.240 0.624 0.786
S 0.922 0.418 0.460
S 0.103 0.393 0.795
S 0.770 0.372 0.164
S 0.753 0.913 0.145
S 0.601 0.389 0.791
S 0.914 0.929 0.463
S 0.578 0.944 0.769
S 0.418 0.414 0.461
S 0.284 0.350 0.156
S 0.416 0.929 0.464
S 0.254 0.903 0.143
S 0.025 0.048 0.760
Mg has 6 S at 2.43–2.90 Å; V has 6 S at 2.36–2.62 Å; Se–S contacts of 2.28–2.29 Å.
By those neighbours, the Mg polyhedra share corners and edges with one another and form a three-dimensional network; the V polyhedra share edges with one another and form chains. All the bonds between cations and anions together form isolated groups and a three-dimensional network.

A calculation below may use another cell or other axes, or relax the structure again.

## Surface energies, cleavage and equilibrium shape of Mg₅V₄SeS₁₂, polymorph S721

### Set-up

The slabs are cut from polymorph S721, as DFT relaxed it. Some spins start up and the others down, as in the lowest order that fits the crystal's cell. No other order or filling of the orbitals was tried in the slabs. U is 4.6 eV on V, as calculated for this crystal. The crystal's cell and atoms were relaxed without U, and are kept. Miller indices refer to the conventional P1 cell with a = 6.998, b = 7.336 and c = 9.628 Å, α = 71.2°, β = 79.7° and γ = 61.8°.

A face's energy γ is what it costs to make a unit of its area, found from a slab with two faces: γ = (E_slab − N e_crystal)/2A, where the slab has N atoms and A is the area of one side. It sets which faces a crystal shows, where it cleaves, and how much small particles or thin films pay for their surface.

The many faces and cuts are ranked first in PET-OMat, an open machine-learned potential trained on PBE and PBE+U, with the D3 dispersion correction added. The faces tried are the lattice's densest planes and those whose planes of atoms lie furthest apart. Each is cut between every two planes of atoms, through a plane whose atoms can be shared between the two sides, and along the path that breaks the weakest bonds, which needn't be flat. Every slab has the crystal's own composition. The lowest cuts are relaxed with their middle held, first in their own symmetry and then after a random shake of 0.1 Å.

### The ranking in PET-OMat

| Face | Spacing of lattice planes (Å) | Widest empty space between planes of atoms (Å) | Faces of its kind, with their opposites |
| --- | --- | --- | --- |
| (001) | 9.11 | 1.66 | 2 |
| (010) | 6.22 | 1.46 | 2 |
| (100) | 6.17 | 0.89 | 2 |
| (011) | 5.95 | 1.06 | 2 |
| (110) | 5.88 | 0.52 | 2 |
| (111) | 5.76 | 1.29 | 2 |
| (101) | 5.18 | 1.78 | 2 |
| (1 0 −1) | 5.03 | 0.78 | 2 |
| (0 1 −1) | 4.58 | 0.74 | 2 |
| (1 1 −1) | 4.39 | 0.53 | 2 |
| (1 0 −2) | 3.61 | 1.46 | 2 |
| (2 2 −1) | 2.59 | 1.44 | 2 |

For the cuts that were relaxed the program returned the following, with energies in J/m². Each relaxation has at most 90 steps, and a shake is kept only if it gains over 0.02 J/m² and 4%. A result is rejected if an atom moves over 3 Å, atoms come too close, the slab swells by 2.4 Å or its surface energy falls below −0.03 J/m², which may also drop a real reconstruction. Broken bonds are counted for one surface cell, whose area is given. A bond's cutoff is put in the widest gap among that pair's distances in the crystal, between 1.15 and 1.4 times the shortest, which gives 3.15 Å for Mg–S, 2.94 Å for S–Se and 3.01 Å for V–S.

| Face | Atoms | Area (Å²) | Like sides | Broken bonds | Largest move (Å) | As cut | Relaxed | Shaken |
| --- | --- | --- | --- | --- | --- | --- | --- | --- |
| (101) | 66 | 79.6 | no | 4 V–S, 5 Mg–S | 1.32 | 0.782 | 0.536 | 0.536 |
| (101) | 132 | 159.1 | no | 1 S–Se, 8 V–S, 11 Mg–S | 1.19 | 0.869 | 0.583 | 0.583 |
| (1 1 −1) | 66 | 93.8 | no | 8 Mg–S, 4 V–S | 1.85 | 0.989 | 0.592 | 0.592 |
| (101) | 132 | 159.1 | no | 8 V–S, 12 Mg–S | 2.24 | 0.955 | 0.595 | 0.595 |
| (011) | 66 | 69.3 | no | 3 Mg–S, 4 V–S, 1 S–Se | 0.65 | 0.899 | 0.602 | 0.602 |
| (2 2 −1) | 176 | 318.6 | no | 3 S–Se, 16 V–S, 21 Mg–S | 0.97 | 0.897 | 0.615 | 0.615 |
| (110) | 132 | 140.2 | no | 9 Mg–S, 9 V–S, 3 S–Se | 1.39 | 1.052 | 0.622 | 0.622 |
| (1 1 −1) | 132 | 187.6 | no | 16 Mg–S, 8 V–S | 2.22 | 0.933 | 0.625 | 0.625 |
| (101) | 66 | 79.6 | no | 4 V–S, 5 Mg–S, 1 S–Se | 0.73 | 0.952 | 0.625 | 0.626 |
| (110) | 66 | 70.1 | no | 5 Mg–S, 1 S–Se, 4 V–S | 0.85 | 0.942 | 0.629 | 0.629 |
| (2 2 −1) | 176 | 318.6 | no | 3 S–Se, 16 V–S, 20 Mg–S | 1.75 | 0.869 | 0.632 | 0.632 |
| (2 2 −1) | 88 | 159.3 | no | 8 V–S, 10 Mg–S, 2 S–Se | 0.72 | 0.890 | 0.648 | 0.648 |
| (1 1 −1) | 66 | 93.8 | no | 8 Mg–S, 4 V–S | 0.86 | 0.885 | 0.650 | 0.650 |
| (2 2 −1) | 88 | 159.3 | no | 1 S–Se, 8 V–S, 10 Mg–S | 0.80 | 0.861 | 0.666 | 0.666 |
| (110) | 132 | 140.2 | no | 11 Mg–S, 1 S–Se, 8 V–S | 2.86 | 1.042 | 0.670 (cut to 40 steps, as more were rejected) | rejected |
| (1 1 −1) | 132 | 187.6 | no | 15 Mg–S, 9 V–S, 1 S–Se | 0.83 | 0.962 | 0.680 | 0.680 |
| (2 2 −1) | 88 | 159.3 | no | 13 Mg–S, 8 V–S, 1 S–Se | 0.79 | 0.935 | 0.689 | 0.689 |
| (110) | 132 | 140.2 | no | 11 Mg–S, 1 S–Se, 8 V–S | 1.11 | 1.050 | 0.713 (cut to 15 steps, as more were rejected) | rejected |
| (011) | 66 | 69.3 | no | 7 Mg–S, 2 V–S, 1 S–Se | 0.86 | 0.938 | 0.737 | 0.737 |
| (011) | 132 | 138.5 | no | 16 Mg–S, 6 V–S, 2 S–Se | 0.74 | 1.104 | 0.737 | 0.737 |
| (011) | 66 | 69.3 | no | 8 Mg–S, 3 V–S, 1 S–Se | 0.74 | 1.104 | 0.737 | 0.737 |
| (011) | 66 | 69.3 | no | 2 V–S, 7 Mg–S, 1 S–Se | 1.04 | 1.037 | 0.758 | 0.758 |
| (1 0 −2) | 66 | 114.2 | no | 10 Mg–S, 8 V–S | 2.21 | 1.313 | 0.766 | 0.766 |
| (001) | 88 | 90.5 | no | 1 S–Se, 10 Mg–S, 2 V–S | 1.20 | 1.002 | 0.770 | 0.770 |
| (001) | 88 | 90.5 | no | 1 S–Se, 10 Mg–S, 2 V–S | 1.22 | 1.001 | 0.774 | 0.774 |
| (1 0 −2) | 66 | 114.2 | no | 10 Mg–S, 8 V–S, 1 S–Se | 2.88 | 1.396 | 0.806 (cut to 40 steps, as more were rejected) | rejected |
| (100) | 66 | 66.9 | no | 6 Mg–S, 4 V–S, 1 S–Se | 0.84 | 1.224 | 0.816 | 0.816 |
| (1 0 −1) | 66 | 81.9 | no | 9 Mg–S, 5 V–S, 1 S–Se | 0.88 | 1.249 | 0.819 | 0.819 |
| (010) | 132 | 132.6 | no | 18 Mg–S, 2 S–Se | 1.00 | 1.063 | 0.841 | 0.841 |
| (001) | 88 | 90.5 | no | 12 Mg–S | 0.77 | 0.991 | 0.849 | 0.849 |
| (100) | 66 | 66.9 | no | 6 Mg–S, 4 V–S, 1 S–Se | 0.94 | 1.245 | 0.855 | 0.855 |
| (010) | 132 | 132.6 | no | 18 Mg–S, 2 S–Se | 0.96 | 1.080 | 0.864 | 0.863 |
| (1 0 −2) | 132 | 228.3 | no | 3 S–Se, 20 Mg–S, 16 V–S | 2.42 | 1.392 | 0.868 (cut to 40 steps, as more were rejected) | rejected |
| (010) | 66 | 66.3 | no | 9 Mg–S, 1 S–Se | 0.94 | 1.084 | 0.871 | 0.871 |
| (001) | 44 | 45.2 | no | 6 Mg–S | 0.36 | 0.973 | 0.872 | 0.872 |
| (100) | 66 | 66.9 | no | 5 V–S, 5 Mg–S, 1 S–Se | 1.96 | 1.407 | 0.873 | 0.873 |
| (0 1 −1) | 66 | 89.9 | no | 1 S–Se, 2 V–S, 13 Mg–S | 2.31 | 1.218 | 0.881 | 0.881 |
| (111) | 66 | 71.6 | no | 4 V–S, 8 Mg–S, 1 S–Se | 1.23 | 1.369 | 0.890 | 0.890 |
| (111) | 66 | 71.6 | no | 4 V–S, 8 Mg–S, 1 S–Se | 1.14 | 1.275 | 0.893 | 0.893 |
| (1 0 −2) | 66 | 114.2 | no | 8 V–S, 10 Mg–S | 2.13 | 1.308 | 0.894 | 0.894 |
| (010) | 66 | 66.3 | no | 9 Mg–S, 1 S–Se | 0.58 | 1.106 | 0.904 | 0.904 |
| (0 1 −1) | 132 | 179.9 | no | 1 S–Se, 6 V–S, 25 Mg–S | 2.60 | 1.301 | 0.916 | 0.916 |
| (111) | 66 | 71.6 | no | 8 Mg–S, 4 V–S, 1 S–Se | 0.94 | 1.529 | 0.926 | 0.926 |
| (111) | 66 | 71.6 | no | 6 Mg–S, 5 V–S, 1 S–Se | 0.95 | 1.528 | 0.930 | 0.930 |
| (1 0 −1) | 66 | 81.9 | no | 7 Mg–S, 6 V–S, 1 S–Se | 1.94 | 1.457 | 0.947 | 0.947 |
| (1 0 −1) | 132 | 163.8 | no | 14 Mg–S, 12 V–S, 2 S–Se | 1.94 | 1.457 | 0.947 | 0.947 |
| (1 0 −2) | 66 | 114.2 | no | 15 Mg–S, 5 V–S, 1 S–Se | 1.07 | 1.268 | 0.956 | 0.956 |
| (1 0 −1) | 66 | 81.9 | no | 7 Mg–S, 6 V–S, 1 S–Se | 1.02 | 1.556 | 0.969 | 0.969 |
| (1 0 −1) | 66 | 81.9 | no | 11 Mg–S, 4 V–S, 1 S–Se | 1.12 | 1.357 | 0.980 | 0.980 |
| (0 1 −1) | 66 | 89.9 | no | 12 Mg–S, 4 V–S | 1.65 | 1.376 | 0.985 | 0.985 |
| (0 1 −1) | 66 | 89.9 | no | 15 Mg–S, 1 S–Se | 1.42 | 1.251 | 0.987 | 0.987 |
| (0 1 −1) | 66 | 89.9 | no | 15 Mg–S, 1 S–Se | 0.93 | 1.261 | 1.045 | 1.045 |
| (100) | 132 | 133.7 | no | 1 S–Se, 10 V–S, 13 Mg–S | 1.09 | 1.441 | 1.050 (cut to 15 steps, as more were rejected) | rejected |
| (111) | 66 | 71.6 | no | 5 V–S, 7 Mg–S, 1 S–Se | 1.53 | 1.613 | 1.067 | 1.067 |
| (100) | 66 | 66.9 | no | 6 Mg–S, 5 V–S, 1 S–Se | 0.82 | 1.422 | 1.083 | 1.083 |
| (1 0 −2) | 66 | 114.2 | no | 17 Mg–S, 4 V–S, 1 S–Se | 1.74 | 1.359 | 1.085 | 1.085 |
| (1 0 −1) | 66 | 81.9 | no | 6 V–S, 7 Mg–S, 1 S–Se | 1.95 | 1.637 | 1.130 | 1.130 |

A face's best cut is its lowest, though a tie within 5% goes to one with like sides, and then to the one with fewest atoms. The whole ranking took 7 minutes on a machine with 16 CPU cores.

### The equilibrium shape

By Wulff's construction, the shape of least surface energy for its volume has each face at a distance from the centre in proportion to its γ. A face whose plane lies outside the others' doesn't appear. Where a slab's sides differ, both get their mean energy.

| Face | γ (J/m²) | Share of the area |
| --- | --- | --- |
| (101) | 0.536 | 32% |
| (1 1 −1) | 0.592 | 18% |
| (011) | 0.602 | 27% |
| (2 2 −1) | 0.615 | 3% |
| (110) | 0.629 | 10% |
| (1 0 −2) | 0.766 | 3% |
| (001) | 0.770 | 4% |
| (100) | 0.816 | under 1% |
| (1 0 −1) | 0.819 | 1% |
| (010) | 0.871 | under 1% |
| (0 1 −1) | 0.881 | none |
| (111) | 0.890 | under 1% |

The mean over the area is Σ share × γ = 0.597 J/m², and the faces' spread about it is 11% of that. With the distances in units of γ, the shape has an area of 7.151 and a volume of 1.424, so its shape factor A/V^(2/3) is 5.65, against (36π)^(1/3) = 4.84 for a sphere. The crystal has 18.74 Å³ an atom, so a particle whose volume is that of a cube of side L has a surface energy per atom of 37.29 meV/Å² × 5.65 × 18.74 Å³/L, which is 79 meV for 5 nm, 20 meV for 20 nm and 4 meV for 100 nm.

### Slabs in DFT

The face (101) is calculated in r²SCAN+rVV10+U, in VASP with a 600 eV cutoff. Each run starts from PET-OMat's slab. After each DFT point, the next geometry is the least of PET-OMat's energy with its slope corrected to DFT's forces, within 0.2 Å.

#### The (101) face

The slab has 66 atoms in 3 repeats of the crystal, and as cut is 13.8 Å thick between its outermost atoms, with 14.6 Å of vacuum. Its surface cell is 7.336 by 10.848 Å at 91.1°, with an area of 79.57 Å², and its k-mesh is 3×2×1. The cut breaks 4 V–S bonds and 5 Mg–S bonds in each surface cell. For speed the projectors are applied in real space, here and in the crystal's run. Its two sides differ, so a dipole correction is applied, and the energy is the mean of the two. The 22 atoms nearest the middle are held.

The crystal itself is calculated first, in a cell with the same surface vectors and a 3×2×5 mesh, so that errors of the mesh cancel. VASP printed:

```
  FREE ENERGIE OF THE ION-ELECTRON SYSTEM (eV)
  ---------------------------------------------------
  free  energy   TOTEN  =      -208.80772762 eV

  energy  without entropy=     -208.80772762  energy(sigma->0) =     -208.80772762

 POSITION                                       TOTAL-FORCE (eV/Angst)
 -----------------------------------------------------------------------------------
      3.92513      7.71391      1.56132        -0.072469     -0.103191     -0.058480
      5.34082      5.85084      4.17906        -0.010156     -0.038362      0.022576
      9.23188     -1.63866      3.90419         0.002529     -0.017899     -0.023278
      9.31647      2.25021      4.05455         0.009742      0.066776      0.041620
      7.74070      0.16932      1.37881        -0.006681     -0.022379     -0.012550
      7.54159      0.36243      3.98941         0.236333     -0.060837     -0.134846
      5.69144      5.61939      1.47965         0.184626      0.287649      0.028744
      5.57552      9.49597      1.66447         0.121526     -0.133922     -0.158896
      2.09435      9.41275      1.48196        -0.234908     -0.175991      0.073596
      7.29711      3.91994      4.04212         0.191509      0.239276      0.004457
      3.94162      0.41669      3.96501        -0.328217     -0.071793      0.265956
      3.88719      3.83569      3.80684        -0.232304      0.234256      0.209207
      5.84721      2.06072      1.38296         0.577443      0.031059     -0.399215
      7.09436      7.71845      4.28884         0.145952     -0.045070     -0.188792
      2.29218      2.08638      1.38943        -0.344714     -0.088345      0.141055
      3.67248      7.72024      4.06810        -0.171471     -0.145678      0.015020
      2.78947      5.61373      0.89151         0.032535      0.436699      0.253315
      5.65125     -1.39841      4.08334         0.153996      0.165470      0.036357
      5.61886      2.12342      3.73086         0.595361     -0.257265      0.950405
      4.04462      0.35924      1.53038        -0.312279     -0.686803     -0.497676
      4.12362      3.72080      1.42678        -0.429520      0.462626     -0.595633
      7.80745      5.09321      2.14550        -0.108833     -0.076279      0.027055
 -----------------------------------------------------------------------------------
    total drift:                               -0.018745     -0.006718     -0.009485
```

Its 22 atoms have −208.8077 eV, or −9.49126 eV each, and its largest force is 1.151 eV/Å. Those leftover forces are taken off the slab's, and the work that they do is added back to its energy, so that only the face moves the atoms.

The slab's point 1:

```
       N       E                     dE             d eps       ncg     rms          rms(c)
DAV:   1    -0.618265021424E+03   -0.61827E+03   -0.20594E-05  3645   0.106E-01    0.106E-01
DAV:   2    -0.618265295601E+03   -0.27418E-03   -0.80294E-05  5100   0.112E-01    0.868E-02
DAV:   3    -0.618265429890E+03   -0.13429E-03   -0.13266E-04  4995   0.782E-02    0.750E-02
DAV:   4    -0.618265771070E+03   -0.34118E-03   -0.42797E-04  6915   0.135E-01    0.650E-02
DAV:   5    -0.618265975815E+03   -0.20475E-03   -0.21341E-04  5670   0.104E-01    0.617E-02
DAV:   6    -0.618266158525E+03   -0.18271E-03   -0.63533E-05  4710   0.928E-02    0.591E-02
DAV:   7    -0.618266807302E+03   -0.64878E-03   -0.12303E-03  7815   0.279E-01    0.600E-02
DAV:   8    -0.618266397979E+03    0.40932E-03   -0.28894E-04  6390   0.192E-01    0.628E-02
DAV:   9    -0.618267272612E+03   -0.87463E-03   -0.83399E-04  7470   0.419E-01    0.565E-02
DAV:  10    -0.618268578669E+03   -0.13061E-02   -0.72233E-03  8400   0.825E-01    0.616E-02
DAV:  11    -0.618268929602E+03   -0.35093E-03   -0.19578E-03  7560   0.184E-01    0.616E-02
DAV:  12    -0.618268908593E+03    0.21010E-04   -0.90449E-05  5640   0.616E-02    0.620E-02
DAV:  13    -0.618268927238E+03   -0.18646E-04   -0.92691E-06  4185   0.362E-02
   1 F= -.61826893E+03 E0= -.61826566E+03  d E =-.653169E-02  mag=   -13.2767

  FREE ENERGIE OF THE ION-ELECTRON SYSTEM (eV)
  ---------------------------------------------------
  free  energy   TOTEN  =      -618.26892724 eV

  energy  without entropy=     -618.26239555  energy(sigma->0) =     -618.26566139

 dipolmoment           0.000000      0.000000      0.000508 electrons x Angstroem

 POSITION                                       TOTAL-FORCE (eV/Angst)
 -----------------------------------------------------------------------------------
      0.31094      0.34638      7.94710         0.142467      0.131377     -0.139622
      3.72693      7.70893      7.97116        -0.091153     -0.182747     -0.174465
      1.64880      9.22002     10.22511         0.041453      0.057728     -0.163391
      1.93576      2.28066     10.43979         0.162637      0.133606     -0.213637
      5.38113      5.90597     10.53293        -0.120881     -0.185220     -0.150120
      3.50670      7.66867     12.94765        -0.031361     -0.005306     -0.072807
      7.23136      4.36690     13.13016        -0.053919     -0.079689     -0.122796
      4.99789      5.86070     15.47304         0.062417     -0.037075     -0.075394
      5.08247      9.74956     15.62339         0.143023      0.048955      0.016801
      1.31117      2.50383     15.74790        -0.021902     -0.111213     -0.090135
      7.03398      4.34614     18.14788        -0.155775      0.124718      0.109901
      3.45404      0.89754     18.24903         0.075224     -0.053285     -0.120217
      0.94573      1.26412     20.22304         0.106941      0.138768     -0.007564
      0.56950      7.19890     20.18616         0.038872     -0.004978      0.360817
      4.65432      9.95750     20.76638        -0.074982     -0.259776      0.115300
      2.97284      5.51518      7.10716        -0.583416      1.110991     -0.515566
      5.57785      2.05479      7.79930         0.887903     -0.087793     -0.152169
      2.29674      2.04894      7.91113        -0.472484     -0.137151      0.136229
      5.67559      5.62997      7.97518         0.122096      0.666704     -0.035368
      2.02160      9.57746      7.79181        -0.282887     -0.385594      0.094977
      5.42865      9.57183      7.98727         0.294217     -0.307366      0.078405
      3.87462      3.87738     10.40890        -0.284984      0.294094      0.749327
      3.94210      0.43229     10.59024        -0.098610      0.055708      1.113314
      0.14091      0.36238     10.43816         0.253022     -0.160527     -0.132244
      0.00010      3.94791     10.41589         0.265024      0.218014      0.063279
      3.61791      7.72684     10.45917        -0.168358     -0.067979      0.068336
      7.08580      7.74896     10.67413         0.085865     -0.059966     -0.198292
      6.09570      2.26671     12.46035         0.007884      0.606782      1.086993
      1.61321      9.56007     12.95181         0.492990      0.053961     -0.173407
      5.39407      9.58574     12.95828        -0.329485     -0.181989      0.205649
      1.66179      2.27238     13.04849         0.189288      0.294661      0.100111
      5.40058      6.06573     13.05080        -0.191656     -0.068356      0.098497
      1.54587      6.14895     13.23331         0.129357     -0.137360     -0.141490
      7.19342      0.48868     15.37568        -0.201881      0.247061      0.142620
      7.04350      7.91605     15.53385        -0.193163      0.009005      0.366971
      3.30760      7.86179     15.55825         0.113085      0.262544     -0.020571
      3.26746      0.57293     15.61096         0.203956      0.133897     -0.005126
      6.97871      4.37322     15.63694        -0.010655     -0.163362      0.069576
      3.06471      4.37143     15.85768         0.188116     -0.303989     -0.349781
      1.78350      9.75794     17.70455        -0.346984      0.521573      0.724949
      4.93711      6.22507     18.05961         0.778552     -0.334660     -1.080042
      1.51383      6.20339     18.06839        -0.365832      0.103185      0.347922
      4.87022      9.73581     18.14010         0.518308      1.093502     -0.029934
      1.46563      2.60351     18.21876        -0.177202     -0.279811      0.056302
      5.02965      2.78759     18.12631         0.209145     -0.411067     -0.191787
      2.96452      7.90493     20.50856        -0.510736      0.324780      0.484758
      3.26476      4.47437     20.69558        -0.302920     -0.881641      0.279498
      6.60046      4.70250     20.59164         0.298340     -0.704649     -0.169159
      5.92698      7.84203     21.46672         0.620853      0.582196      0.001257
      3.29645      1.04582     20.72077        -0.183334     -0.128310     -0.048260
      6.25027      1.29638     21.43866        -0.026539      0.067987     -0.108052
      4.03977      3.85714      8.12645        -0.153395     -0.715452     -0.557461
      3.91640      0.35004      8.35216        -0.869599      0.033634     -2.003652
      5.64289      2.18232     10.17823         0.124329     -0.487730     -0.082200
      5.39181      9.44327     10.46573         0.482253     -0.008621      0.077185
      0.09397      0.37378     12.99562        -0.438856      0.420976     -0.423218
      7.14650      7.85860     13.09922        -0.287364     -0.636593     -0.487088
      1.38487      9.62277     15.29970         0.269291     -0.380561      0.387102
      1.41725      6.10094     15.65218         0.166214      0.222692     -0.370833
      3.37444      8.00078     18.20463        -1.376421     -0.819761     -0.927572
      3.17914      4.36698     18.26391        -0.428312      0.587984     -0.564270
      4.73909      6.22141     20.29404         0.434393      0.552282      1.876615
      4.98086      2.90671     20.38922         0.400728     -0.120118      1.363490
      0.44496      5.03218      8.45281         0.190229      0.009900     -0.127742
      3.77780      1.74619     13.71434         0.015828     -0.064504      0.072086
      0.17498      9.68474     19.24907         0.320746     -0.155067     -0.422833
 -----------------------------------------------------------------------------------
    total drift:                                0.013674     -0.000830     -0.024025
```

The slab's point 2:

```
       N       E                     dE             d eps       ncg     rms          rms(c)
DAV:   1    -0.618551839225E+03   -0.61855E+03   -0.29394E-03  7830   0.394E-01    0.162E-01
DAV:   2    -0.618552099966E+03   -0.26074E-03   -0.12498E-03  7275   0.208E-01    0.107E-01
DAV:   3    -0.618552207438E+03   -0.10747E-03   -0.59778E-04  7200   0.865E-02    0.833E-02
DAV:   4    -0.618552396049E+03   -0.18861E-03   -0.39231E-04  7095   0.130E-01    0.645E-02
DAV:   5    -0.618552522127E+03   -0.12608E-03   -0.22986E-04  6015   0.927E-02    0.586E-02
DAV:   6    -0.618552628955E+03   -0.10683E-03   -0.24903E-04  5850   0.571E-02    0.607E-02
DAV:   7    -0.618552662027E+03   -0.33072E-04   -0.31426E-05  4110   0.371E-02    0.602E-02
DAV:   8    -0.618553005095E+03   -0.34307E-03   -0.93280E-04  7215   0.186E-01    0.640E-02
DAV:   9    -0.618552532980E+03    0.47212E-03   -0.11682E-03  6765   0.249E-01    0.614E-02
DAV:  10    -0.618552604291E+03   -0.71311E-04   -0.99249E-05  5295   0.446E-02    0.597E-02
DAV:  11    -0.618552443600E+03    0.16069E-03   -0.23890E-04  5190   0.963E-02    0.590E-02
DAV:  12    -0.618552261497E+03    0.18210E-03   -0.11581E-03  7455   0.103E-01    0.881E-02
DAV:  13    -0.618552863722E+03   -0.60223E-03   -0.23035E-03  7545   0.386E-01    0.901E-02
DAV:  14    -0.618553405563E+03   -0.54184E-03   -0.31468E-03  8370   0.310E-01    0.988E-02
DAV:  15    -0.618553621339E+03   -0.21578E-03   -0.72379E-04  8280   0.122E-01    0.113E-01
DAV:  16    -0.618553785185E+03   -0.16385E-03   -0.20708E-04  5520   0.101E-01    0.112E-01
DAV:  17    -0.618553770201E+03    0.14985E-04   -0.55860E-05  4395   0.515E-02
   1 F= -.61855377E+03 E0= -.61855063E+03  d E =-.627837E-02  mag=   -13.3333

  FREE ENERGIE OF THE ION-ELECTRON SYSTEM (eV)
  ---------------------------------------------------
  free  energy   TOTEN  =      -618.55377020 eV

  energy  without entropy=     -618.54749183  energy(sigma->0) =     -618.55063102

 dipolmoment           0.000000      0.000000      0.032728 electrons x Angstroem
```

The slab's point 3, which is its lowest:

```
       N       E                     dE             d eps       ncg     rms          rms(c)
DAV:   1    -0.484266929695E+03   -0.48427E+03   -0.64686E+03  7095   0.597E+02    0.390E+01
DAV:   2    -0.613910086888E+03   -0.12964E+03   -0.12267E+03  8625   0.164E+02    0.228E+01
DAV:   3    -0.617042443353E+03   -0.31324E+01   -0.59463E+01  8220   0.500E+01    0.128E+01
DAV:   4    -0.617927270688E+03   -0.88483E+00   -0.70379E+00  8655   0.162E+01    0.866E+00
DAV:   5    -0.618408790365E+03   -0.48152E+00   -0.14466E+00  8775   0.733E+00    0.544E+00
DAV:   6    -0.618726225678E+03   -0.31744E+00   -0.66619E-01  8625   0.515E+00    0.251E+00
DAV:   7    -0.618869625259E+03   -0.14340E+00   -0.21984E-01  8670   0.251E+00    0.123E+00
DAV:   8    -0.618898461112E+03   -0.28836E-01   -0.39774E-02  8505   0.172E+00    0.597E-01
DAV:   9    -0.618904497528E+03   -0.60364E-02   -0.17102E-02  8700   0.740E-01    0.410E-01
DAV:  10    -0.618910452849E+03   -0.59553E-02   -0.92673E-03  8805   0.703E-01    0.293E-01
DAV:  11    -0.618914151608E+03   -0.36988E-02   -0.34857E-03  8670   0.446E-01    0.260E-01
DAV:  12    -0.618918503945E+03   -0.43523E-02   -0.29213E-03  8865   0.406E-01    0.239E-01
DAV:  13    -0.618926563585E+03   -0.80596E-02   -0.93430E-03  8700   0.787E-01    0.215E-01
DAV:  14    -0.618934494178E+03   -0.79306E-02   -0.15887E-02  8760   0.948E-01    0.199E-01
DAV:  15    -0.618939461826E+03   -0.49676E-02   -0.82992E-03  8685   0.664E-01    0.183E-01
DAV:  16    -0.618945736276E+03   -0.62744E-02   -0.16990E-02  8655   0.108E+00    0.158E-01
DAV:  17    -0.618950341960E+03   -0.46057E-02   -0.17711E-02  8760   0.858E-01    0.153E-01
DAV:  18    -0.618953272889E+03   -0.29309E-02   -0.62689E-03  8535   0.606E-01    0.134E-01
DAV:  19    -0.618955510478E+03   -0.22376E-02   -0.49908E-03  8640   0.410E-01    0.122E-01
DAV:  20    -0.618958931386E+03   -0.34209E-02   -0.21500E-02  8595   0.124E+00    0.111E-01
DAV:  21    -0.618961317917E+03   -0.23865E-02   -0.10777E-02  8820   0.529E-01    0.988E-02
DAV:  22    -0.618962795877E+03   -0.14780E-02   -0.35174E-03  7260   0.407E-01    0.867E-02
DAV:  23    -0.618964844087E+03   -0.20482E-02   -0.95847E-03  8535   0.657E-01    0.871E-02
DAV:  24    -0.618965235930E+03   -0.39184E-03   -0.18141E-03  7695   0.210E-01    0.787E-02
DAV:  25    -0.618965345327E+03   -0.10940E-03   -0.18872E-04  6000   0.725E-02    0.757E-02
DAV:  26    -0.618967174516E+03   -0.18292E-02   -0.47601E-03  7980   0.550E-01    0.775E-02
DAV:  27    -0.618967356405E+03   -0.18189E-03   -0.19557E-03  8025   0.304E-01    0.864E-02
DAV:  28    -0.618968323924E+03   -0.96752E-03   -0.36399E-03  7875   0.470E-01    0.908E-02
DAV:  29    -0.618968714702E+03   -0.39078E-03   -0.17791E-03  7320   0.220E-01    0.878E-02
DAV:  30    -0.618968690980E+03    0.23722E-04   -0.24444E-04  6870   0.843E-02    0.858E-02
DAV:  31    -0.618968902550E+03   -0.21157E-03   -0.11603E-04  5205   0.961E-02    0.849E-02
DAV:  32    -0.618970325747E+03   -0.14232E-02   -0.11363E-02  8385   0.806E-01    0.889E-02
DAV:  33    -0.618971101704E+03   -0.77596E-03   -0.37399E-03  8415   0.279E-01    0.758E-02
DAV:  34    -0.618971299672E+03   -0.19797E-03   -0.49530E-04  6600   0.134E-01    0.733E-02
DAV:  35    -0.618971950587E+03   -0.65092E-03   -0.18999E-03  7275   0.315E-01    0.766E-02
DAV:  36    -0.618972364097E+03   -0.41351E-03   -0.14050E-03  7875   0.218E-01    0.716E-02
DAV:  37    -0.618972464205E+03   -0.10011E-03   -0.22433E-04  6675   0.103E-01    0.696E-02
DAV:  38    -0.618972689529E+03   -0.22532E-03   -0.13554E-04  6045   0.780E-02    0.619E-02
DAV:  39    -0.618973481836E+03   -0.79231E-03   -0.49111E-03  8370   0.564E-01    0.697E-02
DAV:  40    -0.618973836255E+03   -0.35442E-03   -0.13282E-03  7545   0.153E-01    0.565E-02
DAV:  41    -0.618974048493E+03   -0.21224E-03   -0.60201E-04  6810   0.172E-01    0.561E-02
DAV:  42    -0.618974287029E+03   -0.23854E-03   -0.79868E-04  7395   0.167E-01    0.510E-02
DAV:  43    -0.618974607068E+03   -0.32004E-03   -0.19969E-03  7755   0.357E-01    0.492E-02
DAV:  44    -0.618974890141E+03   -0.28307E-03   -0.28318E-03  8115   0.340E-01    0.409E-02
DAV:  45    -0.618975047321E+03   -0.15718E-03   -0.76222E-04  6855   0.171E-01    0.302E-02
DAV:  46    -0.618975091400E+03   -0.44079E-04   -0.19889E-04  6225   0.916E-02    0.253E-02
DAV:  47    -0.618975113290E+03   -0.21889E-04   -0.31644E-05  4095   0.631E-02    0.237E-02
DAV:  48    -0.618975233965E+03   -0.12067E-03   -0.35820E-04  6360   0.158E-01    0.168E-02
DAV:  49    -0.618975245090E+03   -0.11125E-04   -0.10064E-04  5295   0.433E-02
   1 F= -.61897525E+03 E0= -.61897261E+03  d E =-.527570E-02  mag=   -13.3333

  FREE ENERGIE OF THE ION-ELECTRON SYSTEM (eV)
  ---------------------------------------------------
  free  energy   TOTEN  =      -618.97524509 eV

  energy  without entropy=     -618.96996939  energy(sigma->0) =     -618.97260724

 dipolmoment           0.000000      0.000000      0.002968 electrons x Angstroem

 POSITION                                       TOTAL-FORCE (eV/Angst)
 -----------------------------------------------------------------------------------
      0.39229      0.36922      7.85024         0.098961      0.086399     -0.088106
      3.82399      7.64795      7.91780        -0.134121     -0.197151     -0.198532
      1.64172      9.15298     10.13418         0.045318      0.050071     -0.148186
      1.99063      2.27878     10.32036         0.112274      0.108133     -0.096387
      5.38676      5.89033     10.48092        -0.081568     -0.132023     -0.031524
      3.50670      7.66867     12.94765         0.021237      0.033366     -0.164259
      7.23136      4.36690     13.13016        -0.061663     -0.100434     -0.111607
      4.99789      5.86070     15.47304         0.013516     -0.092341      0.019759
      5.08247      9.74956     15.62339         0.121406      0.011517      0.022258
      1.31117      2.50383     15.74790        -0.005360     -0.001120      0.019499
      6.98805      4.38201     18.23026        -0.065486      0.051292      0.103700
      3.44544      0.93709     18.26922         0.054483     -0.097178     -0.008700
      0.92495      1.20386     20.22420         0.022295      0.141436      0.056717
      0.63060      7.19890     20.32185         0.034917     -0.081463      0.114273
      4.62937      9.91560     20.89372        -0.074168     -0.136085      0.027475
      2.97284      5.52461      6.90178        -0.469943      0.995802     -0.266810
      5.60402      2.02133      7.67085         0.774857      0.047352      0.179093
      2.34682      2.01763      7.75804        -0.468564     -0.135175      0.257174
      5.69608      5.63907      7.85148         0.290548      0.566220      0.074946
      2.07238      9.50638      7.68675        -0.303718     -0.351101      0.152099
      5.54015      9.52968      7.93056         0.223354     -0.450341     -0.002061
      3.88733      3.88939     10.26807        -0.031830      0.031473      0.616640
      3.95389      0.41981     10.47181        -0.122180      0.148864      0.665184
      0.21486      0.35974     10.37283         0.118677     -0.194027     -0.052125
      0.01168      3.92611     10.34466         0.266921      0.228757      0.033823
      3.63514      7.72927     10.41764        -0.071501      0.010538     -0.008877
      7.07913      7.72776     10.69107        -0.012799      0.204192     -0.391673
      6.09570      2.26671     12.46035        -0.072771      0.506427      0.239376
      1.61321      9.56007     12.95181         0.492380      0.073633     -0.206854
      5.39407      9.58574     12.95828        -0.280761     -0.136074     -0.082578
      1.66179      2.27238     13.04849         0.269652      0.311380     -0.075390
      5.40058      6.06573     13.05080        -0.222141     -0.111129     -0.088422
      1.54587      6.14895     13.23331         0.142155     -0.139568     -0.149246
      7.19342      0.48868     15.37568        -0.216632      0.263123      0.174973
      7.04350      7.91605     15.53385        -0.211779      0.020735      0.444659
      3.30760      7.86179     15.55825         0.194999      0.220729      0.094346
      3.26746      0.57293     15.61096         0.237181      0.159252      0.132578
      6.97871      4.37322     15.63694        -0.084944     -0.165991      0.331640
      3.06471      4.37143     15.85768         0.223262     -0.189087      0.313443
      1.76432      9.78454     17.70948        -0.072457      0.257330      0.540937
      4.91730      6.18482     18.19454         0.464431     -0.179525     -0.667917
      1.45963      6.20756     18.11987        -0.073461      0.084753      0.271050
      4.81244      9.71517     18.18775         0.877861      1.265848     -0.056168
      1.45487      2.61779     18.25702        -0.178138     -0.260503      0.063881
      5.03745      2.79337     18.32278         0.187377     -0.402205     -0.072065
      2.97870      7.90595     20.61723        -0.472518      0.415808      0.298012
      3.21863      4.44221     20.82414        -0.163137     -0.654450      0.307772
      6.57361      4.68356     20.75252         0.293844     -0.680097     -0.204792
      6.02362      7.91362     21.54772         0.196278      0.257270     -0.052224
      3.27662      1.00202     20.77106        -0.243225     -0.156962     -0.006936
      6.27354      1.23852     21.55074        -0.052039      0.031725     -0.031527
      4.04724      3.89291      7.97026         0.028960     -1.149597     -0.376379
      3.96724      0.26571      8.15753        -0.915849      0.534979     -1.378189
      5.70496      2.10540     10.09491        -0.242544      0.180637      0.137886
      5.39181      9.50416     10.36827         0.716396     -0.579057      0.616120
      0.09397      0.37378     12.99562        -0.422935      0.341631     -0.526437
      7.14650      7.85860     13.09922        -0.348492     -0.566703     -0.480324
      1.38487      9.62277     15.29970         0.311424     -0.438404      0.326116
      1.41725      6.10094     15.65218         0.220696      0.090749     -0.095890
      3.37444      8.00078     18.23081        -1.379949     -1.017307     -0.887135
      3.18289      4.36698     18.38458        -0.631396      0.521325     -0.962647
      4.71934      6.22649     20.49798         0.553285      0.565516      1.248659
      4.95219      2.86693     20.63141         0.467546      0.071619      0.218318
      0.47220      5.07507      8.40727         0.055042      0.050012     -0.036280
      3.77780      1.74619     13.71434        -0.022495     -0.087209     -0.021601
      0.12951      9.63363     19.17261         0.079032     -0.057586     -0.074555
 -----------------------------------------------------------------------------------
    total drift:                               -0.002385      0.031323     -0.027508

 magnetization (x)

# of ion       s       p       d       f       tot
--------------------------------------------------
    1       -0.001   0.001   0.000   0.000   0.001
    2       -0.002  -0.001   0.000   0.000  -0.003
    3       -0.000   0.001   0.000   0.000   0.000
    4       -0.005  -0.002  -0.001   0.000  -0.008
    5       -0.003  -0.001  -0.000   0.000  -0.004
    6       -0.001   0.000   0.000   0.000  -0.000
    7       -0.002  -0.001   0.000   0.000  -0.003
    8        0.000   0.001   0.000   0.000   0.001
    9       -0.005  -0.003  -0.001   0.000  -0.008
   10       -0.002  -0.001  -0.000   0.000  -0.003
   11       -0.000   0.000   0.000   0.000   0.000
   12        0.001  -0.000  -0.000   0.000   0.000
   13       -0.000  -0.001  -0.001   0.000  -0.002
   14       -0.003  -0.002  -0.001   0.000  -0.005
   15       -0.003  -0.001  -0.000   0.000  -0.004
   16        0.004   0.087   0.000   0.000   0.091
   17        0.001   0.035   0.000   0.000   0.037
   18        0.001   0.014   0.000   0.000   0.015
   19        0.003   0.015   0.000   0.000   0.017
   20        0.001   0.015   0.000   0.000   0.016
   21       -0.000  -0.008   0.000   0.000  -0.008
   22        0.001   0.023   0.000   0.000   0.024
   23        0.000   0.008   0.000   0.000   0.008
   24        0.000   0.004   0.000   0.000   0.004
   25        0.000   0.018   0.000   0.000   0.018
   26       -0.000  -0.002   0.000   0.000  -0.002
   27        0.000  -0.001   0.000   0.000  -0.001
   28        0.002   0.036   0.000   0.000   0.038
   29        0.002   0.024   0.000   0.000   0.026
   30        0.000   0.004   0.000   0.000   0.004
   31        0.000   0.009   0.000   0.000   0.009
   32        0.001   0.005   0.000   0.000   0.005
   33       -0.000  -0.002   0.000   0.000  -0.002
   34        0.001   0.010   0.000   0.000   0.011
   35        0.001   0.015   0.000   0.000   0.016
   36       -0.000   0.003   0.000   0.000   0.003
   37        0.001   0.013   0.000   0.000   0.014
   38       -0.001  -0.001   0.000   0.000  -0.002
   39       -0.001  -0.009   0.000   0.000  -0.009
   40       -0.001   0.004   0.000   0.000   0.004
   41        0.002   0.027   0.000   0.000   0.029
   42        0.000   0.002   0.000   0.000   0.002
   43       -0.006  -0.038   0.000   0.000  -0.044
   44        0.001   0.007   0.000   0.000   0.007
   45       -0.000  -0.009   0.000   0.000  -0.010
   46        0.000  -0.005   0.000   0.000  -0.005
   47       -0.000  -0.005   0.000   0.000  -0.005
   48       -0.000  -0.011   0.000   0.000  -0.011
   49        0.001   0.017   0.000   0.000   0.018
   50       -0.001  -0.010   0.000   0.000  -0.010
   51       -0.002  -0.048   0.000   0.000  -0.050
   52       -0.011  -0.010  -1.781   0.000  -1.801
   53       -0.010  -0.012  -1.710  -0.000  -1.733
   54       -0.010  -0.012  -1.823  -0.000  -1.844
   55        0.009   0.012   1.787   0.000   1.808
   56       -0.010  -0.011  -1.783  -0.000  -1.805
   57       -0.009  -0.012  -1.760  -0.000  -1.781
   58       -0.010  -0.013  -1.803  -0.000  -1.826
   59        0.009   0.011   1.783   0.000   1.803
   60       -0.010  -0.012  -1.840  -0.000  -1.863
   61       -0.009  -0.012  -1.757  -0.000  -1.778
   62       -0.010  -0.011  -1.775  -0.000  -1.797
   63        0.006   0.007   1.112  -0.000   1.124
   64        0.006   0.041   0.000   0.000   0.048
   65        0.003  -0.003   0.000   0.000  -0.000
   66       -0.004  -0.191  -0.000   0.000  -0.196
--------------------------------------------------
tot         -0.077   0.008 -11.353  -0.001 -11.423
```

The slab's point 4:

```
       N       E                     dE             d eps       ncg     rms          rms(c)
DAV:   1    -0.443882603698E+03   -0.44388E+03   -0.76234E+03  7020   0.618E+02    0.424E+01
DAV:   2    -0.608333445857E+03   -0.16445E+03   -0.15478E+03  8430   0.190E+02    0.233E+01
DAV:   3    -0.615594740646E+03   -0.72613E+01   -0.92308E+01  8205   0.548E+01    0.143E+01
DAV:   4    -0.617086490243E+03   -0.14917E+01   -0.11730E+01  8745   0.200E+01    0.979E+00
DAV:   5    -0.617691170922E+03   -0.60468E+00   -0.20874E+00  8535   0.850E+00    0.624E+00
DAV:   6    -0.618047518557E+03   -0.35635E+00   -0.90518E-01  8160   0.497E+00    0.336E+00
DAV:   7    -0.618263079496E+03   -0.21556E+00   -0.34743E-01  8760   0.370E+00    0.154E+00
DAV:   8    -0.618319711497E+03   -0.56632E-01   -0.12842E-01  8565   0.217E+00    0.960E-01
DAV:   9    -0.618341510025E+03   -0.21799E-01   -0.79841E-02  8565   0.167E+00    0.734E-01
DAV:  10    -0.618360992404E+03   -0.19482E-01   -0.48781E-02  8625   0.118E+00    0.670E-01
DAV:  11    -0.618377829708E+03   -0.16837E-01   -0.29227E-02  8820   0.977E-01    0.638E-01
DAV:  12    -0.618409332953E+03   -0.31503E-01   -0.10020E-01  8415   0.208E+00    0.505E-01
DAV:  13    -0.618435732173E+03   -0.26399E-01   -0.11093E-01  8535   0.210E+00    0.481E-01
DAV:  14    -0.618439070188E+03   -0.33380E-02   -0.15817E-02  8265   0.577E-01    0.417E-01
DAV:  15    -0.618445274458E+03   -0.62043E-02   -0.72412E-03  8550   0.508E-01    0.407E-01
DAV:  16    -0.618456184256E+03   -0.10910E-01   -0.23254E-02  8415   0.112E+00    0.266E-01
DAV:  17    -0.618463531430E+03   -0.73472E-02   -0.26667E-02  8535   0.964E-01    0.254E-01
DAV:  18    -0.618463906535E+03   -0.37511E-03   -0.40524E-03  7560   0.296E-01    0.227E-01
DAV:  19    -0.618466797573E+03   -0.28910E-02   -0.36949E-03  8415   0.479E-01    0.232E-01
DAV:  20    -0.618470113699E+03   -0.33161E-02   -0.45315E-03  8280   0.475E-01    0.185E-01
DAV:  21    -0.618474505581E+03   -0.43919E-02   -0.18207E-02  8385   0.114E+00    0.194E-01
DAV:  22    -0.618477340382E+03   -0.28348E-02   -0.75781E-03  8475   0.473E-01    0.140E-01
DAV:  23    -0.618479274562E+03   -0.19342E-02   -0.32941E-03  8505   0.422E-01    0.130E-01
DAV:  24    -0.618481434049E+03   -0.21595E-02   -0.49301E-03  8610   0.506E-01    0.137E-01
DAV:  25    -0.618483755336E+03   -0.23213E-02   -0.73658E-03  8625   0.751E-01    0.101E-01
DAV:  26    -0.618485551603E+03   -0.17963E-02   -0.65510E-03  8700   0.529E-01    0.102E-01
DAV:  27    -0.618486205188E+03   -0.65358E-03   -0.10412E-03  7035   0.222E-01    0.932E-02
DAV:  28    -0.618487358104E+03   -0.11529E-02   -0.23299E-03  8160   0.358E-01    0.787E-02
DAV:  29    -0.618488166721E+03   -0.80862E-03   -0.20724E-03  7545   0.340E-01    0.775E-02
DAV:  30    -0.618488700915E+03   -0.53419E-03   -0.10508E-03  7515   0.251E-01    0.726E-02
DAV:  31    -0.618489521578E+03   -0.82066E-03   -0.30850E-03  7890   0.462E-01    0.692E-02
DAV:  32    -0.618490265294E+03   -0.74372E-03   -0.44088E-03  8565   0.512E-01    0.644E-02
DAV:  33    -0.618490669944E+03   -0.40465E-03   -0.10646E-03  8220   0.208E-01    0.517E-02
DAV:  34    -0.618490863446E+03   -0.19350E-03   -0.40090E-04  6540   0.134E-01    0.463E-02
DAV:  35    -0.618491415136E+03   -0.55169E-03   -0.29257E-03  7890   0.496E-01    0.482E-02
DAV:  36    -0.618491728091E+03   -0.31295E-03   -0.16658E-03  7605   0.235E-01    0.403E-02
DAV:  37    -0.618491958828E+03   -0.23074E-03   -0.99142E-04  7275   0.258E-01    0.386E-02
DAV:  38    -0.618492122431E+03   -0.16360E-03   -0.97009E-04  7110   0.202E-01    0.335E-02
DAV:  39    -0.618492257184E+03   -0.13475E-03   -0.48253E-04  7005   0.180E-01    0.324E-02
DAV:  40    -0.618492377519E+03   -0.12034E-03   -0.40019E-04  6780   0.121E-01    0.289E-02
DAV:  41    -0.618492472419E+03   -0.94900E-04   -0.23931E-04  6255   0.138E-01    0.251E-02
DAV:  42    -0.618492492843E+03   -0.20424E-04   -0.21761E-04  5895   0.108E-01    0.219E-02
DAV:  43    -0.618492589722E+03   -0.96878E-04   -0.20507E-04  5790   0.147E-01    0.183E-02
DAV:  44    -0.618492622749E+03   -0.33027E-04   -0.18352E-04  6030   0.675E-02    0.180E-02
DAV:  45    -0.618492646112E+03   -0.23363E-04   -0.57778E-05  4395   0.549E-02    0.166E-02
DAV:  46    -0.618492705090E+03   -0.58978E-04   -0.13384E-04  5055   0.104E-01    0.142E-02
DAV:  47    -0.618492745326E+03   -0.40237E-04   -0.26595E-04  5625   0.830E-02    0.146E-02
DAV:  48    -0.618492768753E+03   -0.23427E-04   -0.12912E-04  5145   0.586E-02    0.136E-02
DAV:  49    -0.618492771453E+03   -0.26995E-05   -0.20974E-05  3825   0.387E-02
   1 F= -.61849277E+03 E0= -.61848908E+03  d E =-.738479E-02  mag=   -13.3333

  FREE ENERGIE OF THE ION-ELECTRON SYSTEM (eV)
  ---------------------------------------------------
  free  energy   TOTEN  =      -618.49277145 eV

  energy  without entropy=     -618.48538666  energy(sigma->0) =     -618.48907906

 dipolmoment           0.000000      0.000000      0.216971 electrons x Angstroem
```

The slab's point 5:

```
       N       E                     dE             d eps       ncg     rms          rms(c)
DAV:   1    -0.435618250322E+03   -0.43562E+03   -0.89785E+03  7185   0.636E+02    0.490E+01
DAV:   2    -0.610694276923E+03   -0.17508E+03   -0.16085E+03  8550   0.195E+02    0.276E+01
DAV:   3    -0.616379198431E+03   -0.56849E+01   -0.92621E+01  8070   0.596E+01    0.169E+01
DAV:   4    -0.617449766938E+03   -0.10706E+01   -0.13155E+01  8745   0.245E+01    0.113E+01
DAV:   5    -0.618055336061E+03   -0.60557E+00   -0.29610E+00  8715   0.134E+01    0.667E+00
DAV:   6    -0.618479155894E+03   -0.42382E+00   -0.93967E-01  8610   0.670E+00    0.351E+00
DAV:   7    -0.618717164506E+03   -0.23801E+00   -0.35300E-01  8910   0.402E+00    0.159E+00
DAV:   8    -0.618762536617E+03   -0.45372E-01   -0.82182E-02  8370   0.226E+00    0.816E-01
DAV:   9    -0.618771288837E+03   -0.87522E-02   -0.27821E-02  8775   0.109E+00    0.544E-01
DAV:  10    -0.618776087318E+03   -0.47985E-02   -0.98194E-03  8910   0.880E-01    0.350E-01
DAV:  11    -0.618781361559E+03   -0.52742E-02   -0.50439E-03  8925   0.547E-01    0.264E-01
DAV:  12    -0.618786139125E+03   -0.47776E-02   -0.37893E-03  8925   0.483E-01    0.237E-01
DAV:  13    -0.618791342750E+03   -0.52036E-02   -0.38353E-03  8700   0.519E-01    0.213E-01
DAV:  14    -0.618797597644E+03   -0.62549E-02   -0.74620E-03  8655   0.724E-01    0.194E-01
DAV:  15    -0.618803950786E+03   -0.63531E-02   -0.11876E-02  8685   0.918E-01    0.174E-01
DAV:  16    -0.618809206267E+03   -0.52555E-02   -0.13142E-02  8760   0.933E-01    0.159E-01
DAV:  17    -0.618812436364E+03   -0.32301E-02   -0.68381E-03  8805   0.649E-01    0.142E-01
DAV:  18    -0.618815846001E+03   -0.34096E-02   -0.91050E-03  8595   0.829E-01    0.126E-01
DAV:  19    -0.618818630331E+03   -0.27843E-02   -0.10227E-02  8790   0.736E-01    0.119E-01
DAV:  20    -0.618820401750E+03   -0.17714E-02   -0.44695E-03  8700   0.552E-01    0.106E-01
DAV:  21    -0.618821827449E+03   -0.14257E-02   -0.26801E-03  8475   0.357E-01    0.989E-02
DAV:  22    -0.618823179780E+03   -0.13523E-02   -0.41451E-03  8595   0.596E-01    0.892E-02
DAV:  23    -0.618824308657E+03   -0.11289E-02   -0.32345E-03  8505   0.340E-01    0.893E-02
DAV:  24    -0.618824864080E+03   -0.55542E-03   -0.73049E-04  6750   0.187E-01    0.846E-02
DAV:  25    -0.618826302515E+03   -0.14384E-02   -0.22033E-03  7935   0.352E-01    0.831E-02
DAV:  26    -0.618828057188E+03   -0.17547E-02   -0.46582E-03  8700   0.549E-01    0.824E-02
DAV:  27    -0.618828419676E+03   -0.36249E-03   -0.10450E-03  7725   0.153E-01    0.782E-02
DAV:  28    -0.618828836015E+03   -0.41634E-03   -0.18430E-04  5430   0.115E-01    0.721E-02
DAV:  29    -0.618830189220E+03   -0.13532E-02   -0.31612E-03  8070   0.377E-01    0.706E-02
DAV:  30    -0.618830721260E+03   -0.53204E-03   -0.13471E-03  7110   0.243E-01    0.717E-02
DAV:  31    -0.618830983140E+03   -0.26188E-03   -0.57301E-04  7305   0.160E-01    0.725E-02
DAV:  32    -0.618832203703E+03   -0.12206E-02   -0.53739E-03  8475   0.620E-01    0.866E-02
DAV:  33    -0.618832900970E+03   -0.69727E-03   -0.20641E-03  8235   0.217E-01    0.792E-02
DAV:  34    -0.618832826139E+03    0.74831E-04   -0.17531E-04  5805   0.812E-02    0.780E-02
DAV:  35    -0.618832705884E+03    0.12025E-03   -0.19994E-05  4380   0.473E-02    0.783E-02
DAV:  36    -0.618833414809E+03   -0.70892E-03   -0.38257E-04  6045   0.189E-01    0.716E-02
DAV:  37    -0.618834517544E+03   -0.11027E-02   -0.21654E-03  8280   0.341E-01    0.698E-02
DAV:  38    -0.618835208606E+03   -0.69106E-03   -0.15977E-03  6810   0.261E-01    0.707E-02
DAV:  39    -0.618835052847E+03    0.15576E-03   -0.19052E-04  6420   0.744E-02    0.666E-02
DAV:  40    -0.618834778264E+03    0.27458E-03   -0.94817E-05  5160   0.111E-01    0.661E-02
DAV:  41    -0.618834791246E+03   -0.12982E-04   -0.70940E-05  4665   0.315E-02
   1 F= -.61883479E+03 E0= -.61883209E+03  d E =-.541018E-02  mag=   -13.3334

  FREE ENERGIE OF THE ION-ELECTRON SYSTEM (eV)
  ---------------------------------------------------
  free  energy   TOTEN  =      -618.83479125 eV

  energy  without entropy=     -618.82938107  energy(sigma->0) =     -618.83208616

 dipolmoment           0.000000      0.000000     -0.143134 electrons x Angstroem
```

The slab's point 6:

```
       N       E                     dE             d eps       ncg     rms          rms(c)
DAV:   1    -0.407170939776E+03   -0.40717E+03   -0.97132E+03  7080   0.646E+02    0.503E+01
DAV:   2    -0.606549494421E+03   -0.19938E+03   -0.18133E+03  8400   0.216E+02    0.276E+01
DAV:   3    -0.615481476745E+03   -0.89320E+01   -0.12409E+02  8295   0.642E+01    0.175E+01
DAV:   4    -0.616666360661E+03   -0.11849E+01   -0.13377E+01  8805   0.226E+01    0.122E+01
DAV:   5    -0.617307153426E+03   -0.64079E+00   -0.30185E+00  8595   0.139E+01    0.728E+00
DAV:   6    -0.617642499871E+03   -0.33535E+00   -0.99147E-01  8445   0.754E+00    0.475E+00
DAV:   7    -0.617853167140E+03   -0.21067E+00   -0.60432E-01  8385   0.398E+00    0.292E+00
DAV:   8    -0.618019130579E+03   -0.16596E+00   -0.19733E-01  8700   0.400E+00    0.183E+00
DAV:   9    -0.618010148241E+03    0.89823E-02   -0.16501E-01  8085   0.258E+00    0.980E-01
DAV:  10    -0.618037548419E+03   -0.27400E-01   -0.45461E-02  8175   0.120E+00    0.723E-01
DAV:  11    -0.618055364758E+03   -0.17816E-01   -0.51637E-02  7875   0.127E+00    0.434E-01
DAV:  12    -0.618064992427E+03   -0.96277E-02   -0.35630E-02  8145   0.753E-01    0.353E-01
DAV:  13    -0.618067834594E+03   -0.28422E-02   -0.62122E-03  7995   0.445E-01    0.315E-01
DAV:  14    -0.618074976290E+03   -0.71417E-02   -0.70998E-03  8160   0.684E-01    0.279E-01
DAV:  15    -0.618085370213E+03   -0.10394E-01   -0.13256E-02  8655   0.863E-01    0.259E-01
DAV:  16    -0.618090512890E+03   -0.51427E-02   -0.68375E-03  8655   0.621E-01    0.242E-01
DAV:  17    -0.618099455211E+03   -0.89423E-02   -0.17145E-02  8625   0.121E+00    0.206E-01
DAV:  18    -0.618107373706E+03   -0.79185E-02   -0.27681E-02  8715   0.122E+00    0.190E-01
DAV:  19    -0.618111731400E+03   -0.43577E-02   -0.84956E-03  8760   0.681E-01    0.172E-01
DAV:  20    -0.618113028990E+03   -0.12976E-02   -0.22179E-03  8010   0.287E-01    0.156E-01
DAV:  21    -0.618119061108E+03   -0.60321E-02   -0.22378E-02  8610   0.139E+00    0.136E-01
DAV:  22    -0.618122023846E+03   -0.29627E-02   -0.97126E-03  8790   0.486E-01    0.123E-01
DAV:  23    -0.618123885980E+03   -0.18621E-02   -0.34357E-03  7935   0.475E-01    0.111E-01
DAV:  24    -0.618126740387E+03   -0.28544E-02   -0.13615E-02  8685   0.952E-01    0.110E-01
DAV:  25    -0.618128030974E+03   -0.12906E-02   -0.48119E-03  8640   0.330E-01    0.999E-02
DAV:  26    -0.618128316605E+03   -0.28563E-03   -0.64058E-04  6705   0.142E-01    0.958E-02
DAV:  27    -0.618130183830E+03   -0.18672E-02   -0.36098E-03  8220   0.528E-01    0.949E-02
DAV:  28    -0.618132480314E+03   -0.22965E-02   -0.67014E-03  8580   0.589E-01    0.114E-01
DAV:  29    -0.618133525461E+03   -0.10451E-02   -0.29097E-03  8595   0.365E-01    0.108E-01
DAV:  30    -0.618133524168E+03    0.12927E-05   -0.52690E-04  6495   0.134E-01    0.105E-01
DAV:  31    -0.618134608645E+03   -0.10845E-02   -0.21976E-03  7575   0.394E-01    0.112E-01
DAV:  32    -0.618135129761E+03   -0.52112E-03   -0.19224E-03  8655   0.258E-01    0.118E-01
DAV:  33    -0.618134744716E+03    0.38504E-03   -0.43322E-04  7260   0.148E-01    0.123E-01
DAV:  34    -0.618134495507E+03    0.24921E-03   -0.14524E-04  5175   0.103E-01    0.123E-01
DAV:  35    -0.618135184385E+03   -0.68888E-03   -0.57675E-04  6060   0.260E-01    0.122E-01
DAV:  36    -0.618136392292E+03   -0.12079E-02   -0.49640E-03  8445   0.592E-01    0.118E-01
DAV:  37    -0.618136982138E+03   -0.58985E-03   -0.23706E-03  8700   0.274E-01    0.109E-01
DAV:  38    -0.618137432338E+03   -0.45020E-03   -0.81983E-04  7440   0.201E-01    0.106E-01
DAV:  39    -0.618138202300E+03   -0.76996E-03   -0.19056E-03  7935   0.280E-01    0.936E-02
DAV:  40    -0.618138762753E+03   -0.56045E-03   -0.11968E-03  7140   0.227E-01    0.879E-02
DAV:  41    -0.618138917649E+03   -0.15490E-03   -0.36449E-04  7350   0.108E-01    0.848E-02
DAV:  42    -0.618139212431E+03   -0.29478E-03   -0.26604E-04  5925   0.109E-01    0.811E-02
DAV:  43    -0.618140600012E+03   -0.13876E-02   -0.91809E-03  8505   0.750E-01    0.748E-02
DAV:  44    -0.618141028199E+03   -0.42819E-03   -0.20542E-03  7440   0.171E-01    0.639E-02
DAV:  45    -0.618141236144E+03   -0.20794E-03   -0.34169E-04  5955   0.123E-01    0.622E-02
DAV:  46    -0.618141681330E+03   -0.44519E-03   -0.82398E-04  6735   0.201E-01    0.618E-02
DAV:  47    -0.618142234748E+03   -0.55342E-03   -0.14756E-03  8115   0.268E-01    0.610E-02
DAV:  48    -0.618143008295E+03   -0.77355E-03   -0.31066E-03  7935   0.434E-01    0.654E-02
DAV:  49    -0.618143632283E+03   -0.62399E-03   -0.23814E-03  8100   0.289E-01    0.640E-02
DAV:  50    -0.618143767763E+03   -0.13548E-03   -0.28073E-04  6720   0.100E-01    0.587E-02
DAV:  51    -0.618144286041E+03   -0.51828E-03   -0.11219E-03  6555   0.242E-01    0.553E-02
DAV:  52    -0.618145023802E+03   -0.73776E-03   -0.53804E-03  8475   0.580E-01    0.610E-02
DAV:  53    -0.618145394525E+03   -0.37072E-03   -0.17548E-03  8040   0.182E-01    0.615E-02
DAV:  54    -0.618146076158E+03   -0.68163E-03   -0.40490E-03  8100   0.509E-01    0.701E-02
DAV:  55    -0.618146440103E+03   -0.36394E-03   -0.16959E-03  7215   0.188E-01    0.692E-02
DAV:  56    -0.618146431753E+03    0.83496E-05   -0.21895E-04  6960   0.787E-02    0.668E-02
DAV:  57    -0.618146474347E+03   -0.42594E-04   -0.28846E-05  4650   0.604E-02    0.678E-02
DAV:  58    -0.618145999493E+03    0.47485E-03   -0.79058E-04  6450   0.313E-01    0.669E-02
DAV:  59    -0.618146621450E+03   -0.62196E-03   -0.11127E-03  6315   0.338E-01    0.642E-02
DAV:  60    -0.618146951462E+03   -0.33001E-03   -0.16062E-03  7110   0.229E-01    0.636E-02
DAV:  61    -0.618147022692E+03   -0.71230E-04   -0.35574E-04  7215   0.967E-02    0.608E-02
DAV:  62    -0.618146872511E+03    0.15018E-03   -0.71042E-05  4770   0.727E-02    0.555E-02
DAV:  63    -0.618147465208E+03   -0.59270E-03   -0.18661E-03  7320   0.365E-01    0.510E-02
DAV:  64    -0.618147894305E+03   -0.42910E-03   -0.34218E-03  8250   0.406E-01    0.507E-02
DAV:  65    -0.618148098858E+03   -0.20455E-03   -0.72158E-04  6570   0.125E-01    0.440E-02
DAV:  66    -0.618148240374E+03   -0.14152E-03   -0.33928E-04  6330   0.128E-01    0.390E-02
DAV:  67    -0.618148630985E+03   -0.39061E-03   -0.36314E-03  8250   0.457E-01    0.402E-02
DAV:  68    -0.618148946358E+03   -0.31537E-03   -0.19025E-03  6885   0.231E-01    0.310E-02
DAV:  69    -0.618149099872E+03   -0.15351E-03   -0.65828E-04  7350   0.175E-01    0.277E-02
DAV:  70    -0.618149143413E+03   -0.43541E-04   -0.34581E-04  6735   0.937E-02    0.247E-02
DAV:  71    -0.618149332899E+03   -0.18949E-03   -0.16026E-03  7125   0.320E-01    0.296E-02
DAV:  72    -0.618149361435E+03   -0.28535E-04   -0.47722E-04  6795   0.102E-01    0.221E-02
DAV:  73    -0.618149177005E+03    0.18443E-03   -0.40111E-04  6315   0.194E-01    0.276E-02
DAV:  74    -0.618149246233E+03   -0.69228E-04   -0.11988E-04  5520   0.771E-02    0.275E-02
DAV:  75    -0.618149303159E+03   -0.56926E-04   -0.51571E-05  4665   0.687E-02    0.255E-02
DAV:  76    -0.618149319635E+03   -0.16477E-04   -0.40364E-05  4245   0.429E-02
   1 F= -.61814932E+03 E0= -.61814650E+03  d E =-.563413E-02  mag=   -13.3342

  FREE ENERGIE OF THE ION-ELECTRON SYSTEM (eV)
  ---------------------------------------------------
  free  energy   TOTEN  =      -618.14931964 eV

  energy  without entropy=     -618.14368551  energy(sigma->0) =     -618.14650257

 dipolmoment           0.000000      0.000000      0.177370 electrons x Angstroem
```

The slab's point 7:

```
       N       E                     dE             d eps       ncg     rms          rms(c)
DAV:   1    -0.618644906975E+03   -0.61864E+03   -0.56950E-04  6645   0.269E-01    0.110E-01
DAV:   2    -0.618645169550E+03   -0.26257E-03   -0.52726E-04  6840   0.833E-02    0.922E-02
DAV:   3    -0.618645595915E+03   -0.42637E-03   -0.69938E-04  7725   0.160E-01    0.749E-02
DAV:   4    -0.618645805049E+03   -0.20913E-03   -0.17306E-04  6765   0.892E-02    0.773E-02
DAV:   5    -0.618645528233E+03    0.27682E-03   -0.80801E-05  5100   0.103E-01    0.801E-02
DAV:   6    -0.618646401951E+03   -0.87372E-03   -0.54744E-04  6645   0.277E-01    0.774E-02
DAV:   7    -0.618646887659E+03   -0.48571E-03   -0.77601E-04  7020   0.149E-01    0.804E-02
DAV:   8    -0.618643136584E+03    0.37511E-02   -0.92400E-03  7875   0.944E-01    0.114E-01
DAV:   9    -0.618645286854E+03   -0.21503E-02   -0.26341E-03  7350   0.515E-01    0.864E-02
DAV:  10    -0.618647484421E+03   -0.21976E-02   -0.10356E-02  8025   0.793E-01    0.105E-01
DAV:  11    -0.618649947461E+03   -0.24630E-02   -0.12337E-02  8505   0.784E-01    0.130E-01
DAV:  12    -0.618650575090E+03   -0.62763E-03   -0.18574E-03  6855   0.201E-01    0.125E-01
DAV:  13    -0.618650410959E+03    0.16413E-03   -0.12322E-04  5610   0.841E-02    0.130E-01
DAV:  14    -0.618649952115E+03    0.45884E-03   -0.29277E-04  6315   0.158E-01    0.122E-01
DAV:  15    -0.618649975117E+03   -0.23002E-04   -0.34942E-04  7260   0.902E-02    0.895E-02
DAV:  16    -0.618650218246E+03   -0.24313E-03   -0.18664E-04  6045   0.115E-01    0.773E-02
DAV:  17    -0.618649937537E+03    0.28071E-03   -0.87118E-05  5295   0.102E-01    0.805E-02
DAV:  18    -0.618649352223E+03    0.58531E-03   -0.44917E-04  6660   0.156E-01    0.809E-02
DAV:  19    -0.618649293867E+03    0.58356E-04   -0.12926E-04  5625   0.578E-02    0.802E-02
DAV:  20    -0.618649480472E+03   -0.18661E-03   -0.40391E-05  4395   0.656E-02    0.785E-02
DAV:  21    -0.618649542676E+03   -0.62203E-04   -0.80288E-06  2985   0.322E-02    0.777E-02
DAV:  22    -0.618650786801E+03   -0.12441E-02   -0.16186E-03  7125   0.350E-01    0.779E-02
DAV:  23    -0.618651218938E+03   -0.43214E-03   -0.87563E-04  6645   0.140E-01    0.832E-02
DAV:  24    -0.618651927548E+03   -0.70861E-03   -0.54414E-04  7335   0.195E-01    0.836E-02
DAV:  25    -0.618650323404E+03    0.16041E-02   -0.12609E-03  6885   0.413E-01    0.942E-02
DAV:  26    -0.618649720107E+03    0.60330E-03   -0.18939E-03  7080   0.201E-01    0.844E-02
DAV:  27    -0.618649067104E+03    0.65300E-03   -0.69491E-04  7335   0.200E-01    0.805E-02
DAV:  28    -0.618648475505E+03    0.59160E-03   -0.60074E-04  6900   0.173E-01    0.773E-02
DAV:  29    -0.618648318204E+03    0.15730E-03   -0.22870E-04  6330   0.126E-01    0.738E-02
DAV:  30    -0.618647244558E+03    0.10736E-02   -0.11739E-03  7275   0.291E-01    0.742E-02
DAV:  31    -0.618647360058E+03   -0.11550E-03   -0.31266E-04  5820   0.807E-02    0.722E-02
DAV:  32    -0.618647267500E+03    0.92558E-04   -0.15099E-05  4185   0.466E-02    0.731E-02
DAV:  33    -0.618648463838E+03   -0.11963E-02   -0.99379E-04  6900   0.352E-01    0.686E-02
DAV:  34    -0.618650180823E+03   -0.17170E-02   -0.48051E-03  7890   0.518E-01    0.774E-02
DAV:  35    -0.618651182945E+03   -0.10021E-02   -0.22123E-03  7305   0.270E-01    0.773E-02
DAV:  36    -0.618651286137E+03   -0.10319E-03   -0.27458E-04  6495   0.893E-02    0.737E-02
DAV:  37    -0.618652688424E+03   -0.14023E-02   -0.20131E-03  7305   0.386E-01    0.776E-02
DAV:  38    -0.618652806640E+03   -0.11822E-03   -0.69629E-04  6240   0.850E-02    0.774E-02
DAV:  39    -0.618652925896E+03   -0.11926E-03   -0.88456E-05  5475   0.619E-02    0.748E-02
DAV:  40    -0.618653217374E+03   -0.29148E-03   -0.14233E-04  5670   0.986E-02    0.737E-02
DAV:  41    -0.618654956500E+03   -0.17391E-02   -0.31779E-03  7605   0.485E-01    0.785E-02
DAV:  42    -0.618654935517E+03    0.20984E-04   -0.85911E-04  6150   0.100E-01    0.758E-02
DAV:  43    -0.618654942217E+03   -0.67002E-05   -0.59007E-05  4995   0.440E-02
   1 F= -.61865494E+03 E0= -.61865229E+03  d E =-.529593E-02  mag=   -13.3333

  FREE ENERGIE OF THE ION-ELECTRON SYSTEM (eV)
  ---------------------------------------------------
  free  energy   TOTEN  =      -618.65494222 eV

  energy  without entropy=     -618.64964629  energy(sigma->0) =     -618.65229425

 dipolmoment           0.000000      0.000000     -0.135881 electrons x Angstroem
```

The whole job in r²SCAN+rVV10+U, with the crystal's run, took 395 minutes on a machine with 60 CPU cores. For each point the relaxation's driver returned the following. Its force is the largest on a free atom, after the crystal's are taken off.

| Point | Energy (eV) | Work added back (eV) | Largest force (eV/Å) | Surface energy (J/m²) | Expected further fall (J/m²) | Electronic cycles |
| --- | --- | --- | --- | --- | --- | --- |
| 1 | −618.2657 | −0.5024 | 2.024 | 0.7707 | 0.1967 | 13 |
| 2 | −618.5506 | −0.4302 | 1.683 | 0.7493 | 0.1927 | 17 |
| 3 | −618.9726 | −0.2719 | 1.818 | 0.7228 | 0.1769 | 49 |
| 4 | −618.4891 | −0.4199 | 1.779 | 0.7565 | 0.2256 | 49 |
| 5 | −618.8321 | −0.1727 | 1.879 | 0.7469 | 0.2277 | 41 |
| 6 | −618.1465 | −0.4195 | 2.225 | 0.7911 | 0.3220 | 76 |
| 7 | −618.6523 | −0.0917 | 2.244 | 0.7731 | 0.2622 | 43 |

At the lowest point, γ = (E_slab + W − N e_crystal)/2A = (−618.9726 + (−0.2719) − 66 × (−9.49126))/(2 × 79.57) = 0.04511 eV/Å², or 0.723 J/m². The later steps didn't lower it. PET-OMat gave 0.536. The largest force on a held atom is 0.82 eV/Å. The relaxation was stopped before it finished, and a further step is expected to gain 0.177 J/m², so this is an upper bound.

The crystal has a gap of 0.99 eV, but this slab has none. Its sides differ, so charge may pass between them, which PET-OMat can't test. So this γ is rough and has no error bar.

To test the mesh, the first point is run again on 4×3×1, with the crystal on 4×3×6. The crystal's energy and then the slab's:

```
  FREE ENERGIE OF THE ION-ELECTRON SYSTEM (eV)
  ---------------------------------------------------
  free  energy   TOTEN  =      -208.80766203 eV

  energy  without entropy=     -208.80766203  energy(sigma->0) =     -208.80766203

  FREE ENERGIE OF THE ION-ELECTRON SYSTEM (eV)
  ---------------------------------------------------
  free  energy   TOTEN  =      -618.33601755 eV

  energy  without entropy=     -618.33315313  energy(sigma->0) =     -618.33458534
```

With −0.5003 eV of work added back, they give 0.7640 J/m² against 0.7707, a change of −0.0067.

Once relaxed it has S outermost. The atom that moved most is Mg 13, by 1.38 Å. The atoms are numbered in the order of VASP's output. In the table x and y lie in the face and z is the height above the slab's middle, all in Å. The move is from the atom's place in the crystal, and a positive outward move is away from the middle. Neighbours are counted out to the bonds' cutoffs.

| Atom | x | y | z | Move | Outward | Neighbours in the crystal, as cut and relaxed |
| --- | --- | --- | --- | --- | --- | --- |
| Mg 1 | 0.392 | 0.369 | −6.309 | 0.217 | −0.083 | 6, 5, 5 |
| Mg 2 | 3.824 | 7.648 | −6.241 | 0.125 | +0.032 | 6, 5, 5 |
| Mg 3 | 1.642 | 9.153 | −4.025 | 0.175 | +0.159 | 6, 6, 6 |
| Mg 4 | 1.991 | 2.279 | −3.839 | 0.126 | +0.123 | 6, 6, 6 |
| Mg 5 | 5.387 | 5.890 | −3.678 | 0.106 | +0.087 | 6, 6, 6 |
| Mg 6 | 3.507 | 7.669 | −1.211 | held |  | 6, 6, 6 |
| Mg 7 | 7.231 | 4.367 | −1.029 | held |  | 6, 6, 6 |
| Mg 8 | 4.998 | 5.861 | 1.314 | held |  | 6, 6, 6 |
| Mg 9 | 5.082 | 9.750 | 1.464 | held |  | 6, 6, 6 |
| Mg 10 | 1.311 | 2.504 | 1.589 | held |  | 6, 6, 6 |
| Mg 11 | 6.988 | 4.382 | 4.071 | 0.212 | +0.102 | 6, 6, 6 |
| Mg 12 | 3.445 | 0.937 | 4.110 | 0.261 | −0.041 | 6, 6, 6 |
| Mg 13 | 0.925 | 1.204 | 6.065 | 1.379 | −0.429 | 6, 5, 3 |
| Mg 14 | 0.631 | 7.199 | 6.163 | 1.022 | −0.482 | 6, 5, 4 |
| Mg 15 | 4.629 | 9.916 | 6.735 | 0.236 | −0.035 | 6, 5, 5 |
| S 16 | 2.973 | 5.525 | −7.257 | 0.430 | +0.378 | 4, 3, 2 |
| S 17 | 5.604 | 2.021 | −6.488 | 0.266 | +0.101 | 5, 4, 4 |
| S 18 | 2.347 | 2.018 | −6.401 | 0.090 | +0.020 | 5, 4, 4 |
| S 19 | 5.696 | 5.639 | −6.308 | 0.026 | +0.017 | 5, 4, 4 |
| S 20 | 2.072 | 9.506 | −6.472 | 0.207 | +0.184 | 5, 4, 4 |
| S 21 | 5.540 | 9.530 | −6.228 | 0.132 | +0.122 | 4, 4, 4 |
| S 22 | 3.887 | 3.889 | −3.891 | 0.090 | −0.073 | 4, 4, 4 |
| S 23 | 3.954 | 0.420 | −3.687 | 0.119 | −0.118 | 5, 5, 5 |
| S 24 | 0.215 | 0.360 | −3.786 | 0.011 | +0.005 | 6, 6, 6 |
| S 25 | 0.012 | 3.926 | −3.814 | 0.100 | +0.086 | 5, 5, 5 |
| S 26 | 3.635 | 7.729 | −3.741 | 0.055 | +0.039 | 5, 5, 5 |
| S 27 | 7.079 | 7.728 | −3.468 | 0.023 | −0.014 | 4, 4, 4 |
| S 28 | 6.096 | 2.267 | −1.699 | held |  | 4, 4, 4 |
| S 29 | 1.613 | 9.560 | −1.207 | held |  | 5, 5, 5 |
| S 30 | 5.394 | 9.586 | −1.201 | held |  | 5, 5, 5 |
| S 31 | 1.662 | 2.272 | −1.111 | held |  | 5, 5, 5 |
| S 32 | 5.401 | 6.066 | −1.108 | held |  | 5, 5, 5 |
| S 33 | 1.546 | 6.149 | −0.926 | held |  | 4, 4, 4 |
| S 34 | 7.193 | 0.489 | 1.217 | held |  | 4, 4, 4 |
| S 35 | 7.043 | 7.916 | 1.375 | held |  | 5, 5, 5 |
| S 36 | 3.308 | 7.862 | 1.399 | held |  | 6, 6, 6 |
| S 37 | 3.267 | 0.573 | 1.452 | held |  | 5, 5, 5 |
| S 38 | 6.979 | 4.373 | 1.478 | held |  | 5, 5, 5 |
| S 39 | 3.065 | 4.371 | 1.699 | held |  | 4, 4, 4 |
| S 40 | 1.764 | 9.785 | 3.550 | 0.121 | +0.069 | 4, 4, 4 |
| S 41 | 4.917 | 6.185 | 4.036 | 0.069 | +0.062 | 5, 5, 5 |
| S 42 | 1.460 | 6.208 | 3.961 | 0.102 | −0.019 | 5, 5, 5 |
| S 43 | 4.812 | 9.715 | 4.029 | 0.085 | −0.041 | 5, 5, 5 |
| S 44 | 1.455 | 2.618 | 4.098 | 0.134 | +0.026 | 5, 5, 5 |
| S 45 | 5.037 | 2.793 | 4.164 | 0.207 | −0.091 | 4, 4, 4 |
| S 46 | 2.979 | 7.906 | 6.458 | 0.104 | +0.061 | 4, 4, 4 |
| S 47 | 3.219 | 4.442 | 6.665 | 0.265 | +0.110 | 5, 5, 3 |
| S 48 | 6.574 | 4.684 | 6.594 | 0.174 | +0.014 | 6, 5, 4 |
| S 49 | 6.024 | 7.914 | 7.389 | 0.847 | +0.756 | 5, 4, 3 |
| S 50 | 3.277 | 1.002 | 6.612 | 0.332 | −0.046 | 5, 4, 4 |
| S 51 | 6.274 | 1.239 | 7.392 | 0.564 | +0.513 | 4, 3, 3 |
| V 52 | 4.047 | 3.893 | −6.189 | 0.244 | −0.155 | 6, 5, 5 |
| V 53 | 3.967 | 0.266 | −6.001 | 0.268 | −0.239 | 6, 5, 5 |
| V 54 | 5.705 | 2.105 | −4.064 | 0.091 | +0.024 | 6, 6, 6 |
| V 55 | 5.392 | 9.504 | −3.791 | 0.130 | +0.104 | 6, 6, 6 |
| V 56 | 0.094 | 0.374 | −1.163 | held |  | 6, 6, 6 |
| V 57 | 7.146 | 7.859 | −1.060 | held |  | 6, 6, 6 |
| V 58 | 1.385 | 9.623 | 1.141 | held |  | 6, 6, 6 |
| V 59 | 1.417 | 6.101 | 1.493 | held |  | 6, 6, 6 |
| V 60 | 3.374 | 8.001 | 4.072 | 0.226 | +0.055 | 6, 6, 6 |
| V 61 | 3.183 | 4.367 | 4.226 | 0.191 | +0.105 | 6, 6, 6 |
| V 62 | 4.719 | 6.226 | 6.339 | 0.060 | +0.018 | 6, 5, 5 |
| V 63 | 4.952 | 2.867 | 6.472 | 0.325 | −0.201 | 6, 5, 5 |
| Se 64 | 0.472 | 5.075 | −5.752 | 0.128 | +0.127 | 3, 3, 2 |
| Se 65 | 3.778 | 1.746 | −0.445 | held |  | 3, 3, 3 |
| Se 66 | 7.465 | 9.634 | 5.014 | 0.756 | +0.278 | 3, 3, 2 |

These are the cut slab's bonds that have an atom within 2 Å of the outermost ones, with the same pairs of atoms after relaxing.

| Bond | Count | Mean and range as cut (Å) | Relaxed (Å) |
| --- | --- | --- | --- |
| Mg–S | 30 | 2.592 (2.43 to 2.90) | 2.702 (2.39 to 4.01) |
| S–Se | 4 | 2.385 (2.28 to 2.69) | 2.694 (2.26 to 3.27) |
| V–S | 24 | 2.446 (2.36 to 2.62) | 2.392 (2.23 to 2.54) |

No surface stress is taken from this slab, since a held atom is under more than 0.5 eV/Å or has lost a neighbour.

### What the slabs give

| Face | DFT (J/m²) | PET-OMat (J/m²) | Ratio | 2γ in DFT (meV/Å²) |
| --- | --- | --- | --- | --- |
| (101) | 0.723 | 0.536 | 1.35 | 90.2 |

The least work that parts the crystal along (101) is that of making two faces, 2γ = 1.446 J/m², or less once the slab is fully relaxed.

### Result

The one face calculated in r²SCAN+rVV10+U, (101), has roughly 0.72 J/m², with S outermost. Its cut breaks 4 V–S bonds and 5 Mg–S bonds in each surface cell. Making two such faces takes at most 2γ = 1.45 J/m², or 90 meV/Å². PET-OMat gives 0.54 for it. In PET-OMat the 12 faces run from 0.54 to 0.89 J/m².

By PET-OMat's energies the equilibrium crystal has the most area on (101) (32% of its area), (011) (27%) and (1 1 −1) (18%), with a mean of 0.60 J/m².

### Limits

The faces are clean, in vacuum and at 0 K, and have the crystal's own composition. A rearrangement that one shake missed, a reconstruction in a larger cell, another termination or adsorbed molecules could lower them. The relaxation of (101) ended with forces of up to 1.82 eV/Å. Its next step was expected to gain 0.177 J/m², and later ones could gain more. The two sides of (101) differ, so its energy is their mean. In PET-OMat an atom moves over 2 Å on (1 0 −2) and (0 1 −1), which may be a reaction. DFT didn't check that, and the ranking depends on it. The (101) slab has lost the crystal's gap, so its γ is rough.

With the slabs' settings the crystal itself has forces of up to 1.15 eV/Å, so it is far from rest under U. No error bar covers that.

Further known sources of error: an incomplete relaxation.

## Adsorption of small molecules on Mg₅V₄SeS₁₂, polymorph S721

### Set-up

The slabs are cut from polymorph S721, as DFT relaxed it. Its indices are those of the surface energies.

The adsorption energy is E = E_both − E_slab − E_molecule, which is negative where the molecule binds. It bears on how the crystal takes to air, and on its use as a sensor or a catalyst.

The face is (101), on its best cut. It is the upper side of the (101) slab, whose other side differs and isn't searched. It is in a slab of 66 atoms whose surface cell is 7.34 by 10.85 Å at 91.1°, with one molecule in it. The sites are searched in PET-MAD, an open machine-learned potential trained on r²SCAN, with the D3 dispersion correction added. In each try the molecule is turned at random, lowered at a random place until it touches, and relaxed together with 6 of the slab's atoms. Those over 4 Å under the top are held. So are the magnetic atoms and their nearest neighbours, out to 1.15 times each one's shortest distance, where PET-OMat had relaxed them, since PET-MAD has no spin. Any binding to them is therefore unsure, in either direction. Water is also started split, as OH and H. A molecule counts as split if its own bonds have changed. After each try the molecule is taken away and the face relaxed again. If that lies over 0.05 eV under the clean face, the molecule has also set off a change of the face, and E_slab is the changed face's energy. A try doesn't count if it gains over 6 eV, if it only swaps an H with the slab, or if the molecule or a piece of it ends over 4.5 Å from the slab.

### The search

PET-MAD returned −382.7616 eV for the clean slab, and the following for the molecules alone.

| Molecule | Energy (eV) | Bonds (Å) |
| --- | --- | --- |
| H₂O | −15.3019 | O–H 0.96, O–H 0.96 |
| CO₂ | −24.7570 | C–O 1.16, C–O 1.16 |
| CO | −16.0395 | O–C 1.13 |
| NH₃ | −20.7768 | N–H 1.01, N–H 1.01, N–H 1.01 |

#### H₂O

The contacts are the shortest distance from each of the molecule's elements to the slab, and name the molecule's atom first. The height is its mean above the face's outermost atom.

| Started | Ended | Energy (eV) | E_slab (eV) | Adsorption energy (eV) | Its bonds (Å) | Closest contacts (Å) | Height (Å) | Face's largest move (Å) | Counts |
| --- | --- | --- | --- | --- | --- | --- | --- | --- | --- |
| whole | whole | −399.0360 | −382.7616 | −0.972 | O–H 0.96, O–H 0.97 | O–Mg 2.12, H–S 2.31 | 1.02 | 0.36 | yes |
| split | whole | −399.0354 | −382.7616 | −0.972 | O–H 0.97, O–H 0.97 | O–Mg 2.12, H–S 2.29 | 1.00 | 0.37 | yes |
| whole | whole | −399.0351 | −382.7616 | −0.972 | O–H 0.97, O–H 0.97 | O–Mg 2.12, H–S 2.30 | 0.98 | 0.35 | yes |
| split | whole | −399.0242 | −382.7616 | −0.961 | O–H 0.97, O–H 0.98 | O–Mg 2.12, H–S 2.31 | 0.95 | 0.31 | yes, though still falling |
| whole | whole | −398.9676 | −382.7616 | −0.904 | O–H 0.96, O–H 0.97 | O–Mg 2.10, H–Mg 2.55 | 1.85 | 0.26 | yes |
| whole | whole | −398.9676 | −382.7616 | −0.904 | O–H 0.96, O–H 0.97 | O–Mg 2.10, H–Mg 2.55 | 1.84 | 0.26 | yes |
| split | whole | −398.9654 | −382.7616 | −0.902 | O–H 0.96, O–H 0.96 | O–Mg 2.10, H–Mg 2.54 | 1.83 | 0.25 | yes |
| whole | whole | −398.9513 | −382.7616 | −0.888 | O–H 0.97, O–H 0.97 | O–Mg 2.11, H–Mg 2.51 | 1.87 | 0.30 | yes |
| split | whole | −398.9509 | −382.7616 | −0.887 | O–H 0.96, O–H 0.97 | O–Mg 2.12, H–Mg 2.53 | 1.89 | 0.31 | yes |
| whole | whole | −398.9502 | −382.7616 | −0.887 | O–H 0.96, O–H 0.97 | O–Mg 2.11, H–Mg 2.52 | 1.86 | 0.29 | yes |
| whole | whole | −398.9215 | −382.7616 | −0.858 | O–H 0.96, O–H 0.97 | O–Mg 2.11, H–Mg 2.54 | 1.68 | 0.29 | yes |
| split | whole | −398.8629 | −382.7616 | −0.799 | O–H 0.97, O–H 0.98 | O–Mg 2.10, H–S 2.17 | 0.91 | 0.75 | yes |
| whole | whole | −398.7331 | −382.7616 | −0.670 | O–H 0.96, O–H 0.97 | O–Mg 2.11, H–Mg 2.52 | 1.45 | 1.04 | yes |
| whole | whole | −398.7320 | −382.7616 | −0.668 | O–H 0.97, O–H 0.97 | O–Mg 2.13, H–S 2.27 | 1.09 | 0.87 | yes |
| split | whole | −398.6786 | −382.7616 | −0.615 | O–H 0.97, O–H 0.97 | O–Mg 2.10, H–S 2.45 | 0.83 | 0.91 | yes |
| whole | whole | −398.6785 | −382.7616 | −0.615 | O–H 0.97, O–H 0.97 | O–Mg 2.09, H–S 2.45 | 0.84 | 0.92 | yes |
| whole | whole | −398.5574 | −382.7616 | −0.494 | O–H 0.96, O–H 0.97 | H–S 2.32, O–V 2.50 | 1.50 | 0.03 | yes |
| whole | whole | −398.5564 | −382.7616 | −0.493 | O–H 0.96, O–H 0.97 | H–S 2.39, O–V 2.47 | 1.50 | 0.03 | yes |
| whole | whole | −398.5510 | −382.7616 | −0.487 | O–H 0.96, O–H 0.97 | H–S 2.33, O–V 2.49 | 1.50 | 0.06 | yes |
| whole | whole | −398.2570 | −382.7616 | −0.193 | O–H 0.96, O–H 0.97 | H–S 2.41, O–S 3.37 | 2.62 | 0.02 | yes |
| split | split | −397.4576 | −382.7616 | 0.606 | O–H 0.96 | H–S 1.34, O–Mg 1.93 | 0.91 | 1.70 | yes |
| split | split | −397.2747 | −382.7616 | 0.789 | O–H 0.96 | H–S 1.34, O–V 1.98 | 1.09 | 0.19 | yes |
| split | split | −397.2746 | −382.7616 | 0.789 | O–H 0.96 | H–S 1.34, O–V 1.97 | 1.09 | 0.19 | yes |
| split | split | −397.0130 | −382.7616 | 1.051 | O–H 0.95 | H–Se 1.50, O–Mg 1.83 | 0.92 | 1.02 | yes |
| split | whole | −396.4608 | −382.7616 | 1.603 | O–H 0.97, O–H 1.25 | H–S 1.62, O–S 2.22 | 0.50 | 0.21 | yes, though still falling |
| split | split | −396.4116 | −382.7616 | 1.652 | O–H 0.97 | H–S 1.37, O–V 2.04 | 0.67 | 0.86 | yes |
| split | split | −396.0979 | −382.7616 | 1.966 | O–H 0.98 | H–S 1.58, O–S 1.80 | −0.35 | 0.27 | yes |
| split | split | −395.9280 | −382.7616 | 2.136 | O–H 0.98 | H–V 1.66, O–S 1.77 | 0.47 | 0.27 | yes |

#### CO₂

| Started | Ended | Energy (eV) | E_slab (eV) | Adsorption energy (eV) | Its bonds (Å) | Closest contacts (Å) | Height (Å) | Face's largest move (Å) | Counts |
| --- | --- | --- | --- | --- | --- | --- | --- | --- | --- |
| whole | whole | −408.0958 | −382.7616 | −0.577 | C–O 1.15, C–O 1.17 | O–Mg 2.44, C–S 3.21 | 1.80 | 0.24 | yes |
| whole | whole | −408.0736 | −382.7616 | −0.555 | C–O 1.15, C–O 1.17 | O–Mg 2.50, C–S 3.23 | 1.95 | 0.23 | yes |
| whole | whole | −408.0428 | −382.7616 | −0.524 | C–O 1.15, C–O 1.17 | O–Mg 2.37, C–Mg 3.18 | 2.33 | 0.18 | yes |
| whole | whole | −408.0031 | −382.7616 | −0.484 | C–O 1.15, C–O 1.16 | O–Mg 2.35, C–Mg 3.27 | 2.72 | 0.17 | yes |
| whole | whole | −408.0025 | −382.7616 | −0.484 | C–O 1.15, C–O 1.16 | O–Mg 2.36, C–Mg 3.24 | 2.69 | 0.18 | yes |
| whole | whole | −407.9869 | −382.7616 | −0.468 | C–O 1.15, C–O 1.16 | O–Mg 2.44, C–Mg 3.21 | 1.93 | 0.14 | yes |
| whole | whole | −407.9058 | −382.7616 | −0.387 | C–O 1.16, C–O 1.16 | O–Mg 3.26, C–S 3.26 | 2.14 | 0.06 | yes |
| whole | whole | −407.8959 | −382.7616 | −0.377 | C–O 1.16, C–O 1.16 | C–S 3.37, O–V 3.39 | 2.50 | 0.01 | yes |
| whole | whole | −407.8868 | −382.7616 | −0.368 | C–O 1.16, C–O 1.16 | C–S 3.63, O–S 3.64 | 2.32 | 0.05 | yes |
| whole | whole | −407.8854 | −382.7616 | −0.367 | C–O 1.16, C–O 1.16 | C–S 3.35, O–S 3.45 | 2.51 | 0.01 | yes |
| whole | whole | −407.8677 | −382.7616 | −0.349 | C–O 1.16, C–O 1.16 | C–S 3.47, O–V 3.55 | 2.65 | 0.05 | yes |
| whole | whole | −407.8665 | −382.7616 | −0.348 | C–O 1.16, C–O 1.16 | O–V 3.56, C–S 3.76 | 2.72 | 0.03 | yes |
| whole | whole | −407.8388 | −382.7616 | −0.320 | C–O 1.16, C–O 1.16 | C–S 3.54, O–S 3.56 | 2.18 | 0.05 | yes |
| whole | whole | −407.8022 | −382.7616 | −0.284 | C–O 1.16, C–O 1.16 | C–S 4.14, O–S 4.15 | 4.02 | 0.02 | yes |

#### CO

| Started | Ended | Energy (eV) | E_slab (eV) | Adsorption energy (eV) | Its bonds (Å) | Closest contacts (Å) | Height (Å) | Face's largest move (Å) | Counts |
| --- | --- | --- | --- | --- | --- | --- | --- | --- | --- |
| whole | whole | −399.3084 | −382.7616 | −0.507 | O–C 1.12 | C–Mg 2.34, O–Mg 3.46 | 1.61 | 0.24 | yes |
| whole | whole | −399.3032 | −382.7616 | −0.502 | O–C 1.12 | C–Mg 2.35, O–Mg 3.47 | 2.31 | 0.15 | yes |
| whole | whole | −399.1703 | −382.7616 | −0.369 | O–C 1.13 | C–Mg 2.37, O–Mg 3.47 | 1.39 | 0.40 | yes |
| whole | whole | −399.0128 | −382.7616 | −0.212 | O–C 1.13 | O–Mg 3.27, C–S 3.44 | 1.94 | 0.03 | yes |
| whole | whole | −399.0004 | −382.7616 | −0.199 | O–C 1.13 | C–V 3.21, O–S 4.02 | 2.47 | 0.05 | yes, though still falling |
| whole | whole | −398.9773 | −382.7616 | −0.176 | O–C 1.13 | C–S 3.44, O–S 3.70 | 2.27 | 0.01 | yes |
| whole | whole | −398.9761 | −382.7616 | −0.175 | O–C 1.13 | O–Mg 3.20, C–S 3.60 | 2.51 | 0.03 | yes |
| whole | whole | −398.9654 | −382.7616 | −0.164 | O–C 1.13 | C–S 3.31, O–S 3.76 | 2.04 | 0.05 | yes |
| whole | whole | −398.9613 | −382.7616 | −0.160 | O–C 1.13 | C–S 3.62, O–S 3.74 | 2.70 | 0.01 | yes |
| whole | whole | −398.9456 | −382.7616 | −0.144 | O–C 1.12 | C–Mg 3.50, O–Mg 3.54 | 2.71 | 0.03 | yes |
| whole | whole | −398.9408 | −382.7616 | −0.140 | O–C 1.13 | C–S 3.63, O–S 3.70 | 2.69 | 0.02 | yes |
| whole | whole | −398.9400 | −382.7616 | −0.139 | O–C 1.13 | C–S 3.41, O–S 3.60 | 2.03 | 0.02 | yes |
| whole | whole | −398.9200 | −382.7616 | −0.119 | O–C 1.13 | C–S 3.50, O–S 3.76 | 3.08 | 0.02 | yes |
| whole | whole | −398.9098 | −382.7616 | −0.109 | O–C 1.13 | C–S 3.50, O–S 3.67 | 3.38 | 0.03 | yes |

#### NH₃

| Started | Ended | Energy (eV) | E_slab (eV) | Adsorption energy (eV) | Its bonds (Å) | Closest contacts (Å) | Height (Å) | Face's largest move (Å) | Counts |
| --- | --- | --- | --- | --- | --- | --- | --- | --- | --- |
| whole | whole | −404.5950 | −382.7616 | −1.057 | N–H 1.01, N–H 1.01, N–H 1.01 | N–Mg 2.20, H–S 2.67 | 1.40 | 0.44 | yes |
| whole | whole | −404.5801 | −382.7616 | −1.042 | N–H 1.01, N–H 1.01, N–H 1.01 | N–Mg 2.18, H–Mg 2.68 | 2.00 | 0.34 | yes |
| whole | whole | −404.5801 | −382.7616 | −1.042 | N–H 1.01, N–H 1.01, N–H 1.01 | N–Mg 2.18, H–Mg 2.69 | 2.02 | 0.33 | yes |
| whole | whole | −404.5800 | −382.7616 | −1.042 | N–H 1.01, N–H 1.01, N–H 1.01 | N–Mg 2.18, H–Mg 2.68 | 2.01 | 0.33 | yes |
| whole | whole | −404.5797 | −382.7616 | −1.041 | N–H 1.01, N–H 1.01, N–H 1.01 | N–Mg 2.18, H–Mg 2.71 | 2.01 | 0.33 | yes |
| whole | whole | −404.4264 | −382.7616 | −0.888 | N–H 1.01, N–H 1.01, N–H 1.01 | N–Mg 2.18, H–Mg 2.67 | 1.47 | 1.05 | yes |
| whole | whole | −404.2081 | −382.7616 | −0.670 | N–H 1.01, N–H 1.01, N–H 1.01 | N–V 2.41, H–S 2.59 | 1.56 | 0.08 | yes |
| whole | whole | −403.7405 | −382.7616 | −0.202 | N–H 1.01, N–H 1.01, N–H 1.01 | H–S 2.68, N–V 3.49 | 2.08 | 0.02 | yes |
| whole | whole | −403.7327 | −382.7616 | −0.194 | N–H 1.01, N–H 1.01, N–H 1.01 | H–S 2.80, N–S 3.57 | 2.54 | 0.03 | yes |
| whole | whole | −403.7024 | −382.7616 | −0.164 | N–H 1.01, N–H 1.01, N–H 1.01 | H–S 3.00, N–S 3.75 | 1.78 | 0.02 | yes |
| whole | whole | −403.7018 | −382.7616 | −0.163 | N–H 1.01, N–H 1.01, N–H 1.01 | H–Mg 3.27, N–S 3.89 | 2.37 | 0.07 | yes |
| whole | whole | −403.6900 | −382.7616 | −0.152 | N–H 1.01, N–H 1.01, N–H 1.01 | H–S 3.30, N–S 3.40 | 2.58 | 0.03 | yes |
| whole | whole | −403.6746 | −382.7616 | −0.136 | N–H 1.01, N–H 1.01, N–H 1.01 | H–S 2.72, N–S 3.55 | 2.70 | 0.03 | yes |
| whole | whole | −403.6683 | −382.7616 | −0.130 | N–H 1.01, N–H 1.01, N–H 1.01 | H–S 2.87, N–S 3.50 | 2.92 | 0.03 | yes |

For the most strongly bound try, NH₃, E = −404.5950 − (−382.7616) − (−20.7768) = −1.057 eV. The whole search took 16 minutes on a machine with 60 CPU cores.

### The check in DFT

These lowest tries are run as they are in r²SCAN+rVV10+U, with a dipole correction, a 600 eV cutoff and a 3×2×1 mesh. Forces remain, since DFT relaxes nothing here and the held atoms never moved. Some spins start up and the others down, as in the lowest order that fits the crystal's cell. No other order or filling of the orbitals was tried in the slabs. U is 4.6 eV on V, as calculated for this crystal. The crystal's cell and atoms were relaxed without U, and are kept. For the clean slab VASP printed:

```
       N       E                     dE             d eps       ncg     rms          rms(c)
DAV:   1    -0.621755151614E+03   -0.62176E+03   -0.23086E+01  7792   0.295E+01    0.166E+01
DAV:   2    -0.619565753300E+03    0.21894E+01   -0.26292E+01  7912   0.457E+01    0.130E+01
DAV:   3    -0.618728287435E+03    0.83747E+00   -0.50672E+00  7880   0.120E+01    0.784E+00
DAV:   4    -0.618372733954E+03    0.35555E+00   -0.65652E-01  8344   0.689E+00    0.622E+00
DAV:   5    -0.618056174669E+03    0.31656E+00   -0.63386E-01  8424   0.630E+00    0.422E+00
DAV:   6    -0.618098416819E+03   -0.42242E-01   -0.80924E-01  8176   0.595E+00    0.262E+00
DAV:   7    -0.618128242827E+03   -0.29826E-01   -0.23321E-01  8168   0.314E+00    0.181E+00
DAV:   8    -0.618159064013E+03   -0.30821E-01   -0.11409E-01  8048   0.179E+00    0.130E+00
DAV:   9    -0.618153428938E+03    0.56351E-02   -0.40611E-02  8232   0.244E+00    0.727E-01
DAV:  10    -0.618151285952E+03    0.21430E-02   -0.36729E-02  8016   0.134E+00    0.609E-01
DAV:  11    -0.618167438078E+03   -0.16152E-01   -0.33059E-02  7944   0.705E-01    0.118E+00
DAV:  12    -0.618156443775E+03    0.10994E-01   -0.89124E-03  7864   0.880E-01    0.396E-01
DAV:  13    -0.618166807063E+03   -0.10363E-01   -0.12838E-02  7336   0.400E-01    0.390E-01
DAV:  14    -0.618171624312E+03   -0.48172E-02   -0.40437E-03  8104   0.413E-01    0.387E-01
DAV:  15    -0.618177264687E+03   -0.56404E-02   -0.42827E-03  7592   0.594E-01    0.381E-01
DAV:  16    -0.618181185837E+03   -0.39212E-02   -0.46894E-03  7616   0.633E-01    0.353E-01
DAV:  17    -0.618187469718E+03   -0.62839E-02   -0.85197E-03  7960   0.104E+00    0.242E-01
DAV:  18    -0.618195249420E+03   -0.77797E-02   -0.17757E-02  8208   0.859E-01    0.425E-01
DAV:  19    -0.618194530316E+03    0.71910E-03   -0.23643E-03  6912   0.331E-01    0.450E-01
DAV:  20    -0.618194045794E+03    0.48452E-03   -0.68274E-05  3960   0.710E-02    0.451E-01
DAV:  21    -0.618197550051E+03   -0.35043E-02   -0.18652E-03  6512   0.506E-01    0.470E-01
DAV:  22    -0.618199201809E+03   -0.16518E-02   -0.20709E-03  7040   0.264E-01    0.482E-01
DAV:  23    -0.618196712542E+03    0.24893E-02   -0.69630E-04  5464   0.372E-01    0.451E-01
DAV:  24    -0.618193835700E+03    0.28768E-02   -0.28345E-03  7256   0.390E-01    0.439E-01
DAV:  25    -0.618164572684E+03    0.29263E-01   -0.55893E-02  8024   0.264E+00    0.331E-01
DAV:  26    -0.618185396585E+03   -0.20824E-01   -0.22379E-02  7768   0.182E+00    0.252E-01
DAV:  27    -0.618193291896E+03   -0.78953E-02   -0.25423E-02  8240   0.108E+00    0.220E-01
DAV:  28    -0.618203589894E+03   -0.10298E-01   -0.37952E-02  8264   0.182E+00    0.286E-01
DAV:  29    -0.618210535024E+03   -0.69451E-02   -0.39086E-02  8360   0.146E+00    0.354E-01
DAV:  30    -0.618211999193E+03   -0.14642E-02   -0.53150E-03  7472   0.443E-01    0.365E-01
DAV:  31    -0.618211763454E+03    0.23574E-03   -0.28506E-04  4760   0.173E-01    0.360E-01
DAV:  32    -0.618211639391E+03    0.12406E-03   -0.82230E-05  4024   0.100E-01    0.360E-01
DAV:  33    -0.618211068446E+03    0.57094E-03   -0.79800E-05  3336   0.131E-01    0.354E-01
DAV:  34    -0.618213757541E+03   -0.26891E-02   -0.52579E-04  5536   0.380E-01    0.379E-01
DAV:  35    -0.618213989338E+03   -0.23180E-03   -0.44151E-04  5280   0.971E-02    0.394E-01
DAV:  36    -0.618213975054E+03    0.14284E-04   -0.14846E-04  3136   0.970E-02
   1 F= -.61821398E+03 E0= -.61820993E+03  d E =-.809865E-02  mag=   -11.2349

  FREE ENERGIE OF THE ION-ELECTRON SYSTEM (eV)
  ---------------------------------------------------
  free  energy   TOTEN  =      -618.21397505 eV

  energy  without entropy=     -618.20587640  energy(sigma->0) =     -618.20992573

 dipolmoment           0.000000      0.000000      0.129934 electrons x Angstroem
```

With NH₃:

```
       N       E                     dE             d eps       ncg     rms          rms(c)
DAV:   1    -0.639699357137E+03   -0.63970E+03   -0.16739E+01  7592   0.181E+01    0.579E+00
DAV:   2    -0.639367368659E+03    0.33199E+00   -0.17691E+00  8488   0.108E+01    0.468E+00
DAV:   3    -0.639432276663E+03   -0.64908E-01   -0.19648E+00  8448   0.599E+00    0.418E+00
DAV:   4    -0.639387614750E+03    0.44662E-01   -0.38219E-01  8264   0.436E+00    0.358E+00
DAV:   5    -0.639448664949E+03   -0.61050E-01   -0.14361E-01  8408   0.233E+00    0.241E+00
DAV:   6    -0.639472654429E+03   -0.23989E-01   -0.17212E-01  8480   0.249E+00    0.862E-01
DAV:   7    -0.639461746834E+03    0.10908E-01   -0.39701E-02  8464   0.179E+00    0.665E-01
DAV:   8    -0.639464343777E+03   -0.25969E-02   -0.20642E-02  8544   0.769E-01    0.460E-01
DAV:   9    -0.639464750121E+03   -0.40634E-03   -0.59149E-03  8448   0.643E-01    0.391E-01
DAV:  10    -0.639473484859E+03   -0.87347E-02   -0.99531E-03  8120   0.106E+00    0.802E-01
DAV:  11    -0.639471074621E+03    0.24102E-02   -0.18545E-02  7520   0.466E-01    0.759E-01
DAV:  12    -0.639471086385E+03   -0.11764E-04   -0.16004E-03  7384   0.207E-01    0.746E-01
DAV:  13    -0.639471559656E+03   -0.47327E-03   -0.61112E-05  4032   0.770E-02    0.770E-01
DAV:  14    -0.639473833543E+03   -0.22739E-02   -0.21770E-03  7056   0.247E-01    0.665E-01
DAV:  15    -0.639477777689E+03   -0.39441E-02   -0.90933E-03  8248   0.499E-01    0.593E-01
DAV:  16    -0.639480582787E+03   -0.28051E-02   -0.10212E-02  7816   0.360E-01    0.908E-01
DAV:  17    -0.639479807047E+03    0.77574E-03   -0.51589E-03  8432   0.322E-01    0.117E+00
DAV:  18    -0.639479448887E+03    0.35816E-03   -0.59456E-04  5688   0.149E-01    0.123E+00
DAV:  19    -0.639480376125E+03   -0.92724E-03   -0.18527E-04  4152   0.194E-01    0.117E+00
DAV:  20    -0.639484285011E+03   -0.39089E-02   -0.73583E-03  8208   0.606E-01    0.909E-01
DAV:  21    -0.639487153620E+03   -0.28686E-02   -0.30864E-03  7960   0.335E-01    0.872E-01
DAV:  22    -0.639492198920E+03   -0.50453E-02   -0.38896E-03  8016   0.527E-01    0.813E-01
DAV:  23    -0.639498876576E+03   -0.66777E-02   -0.79535E-03  8008   0.690E-01    0.807E-01
DAV:  24    -0.639500858652E+03   -0.19821E-02   -0.27541E-03  8016   0.321E-01    0.789E-01
DAV:  25    -0.639501901431E+03   -0.10428E-02   -0.94185E-04  6368   0.176E-01    0.744E-01
DAV:  26    -0.639507134217E+03   -0.52328E-02   -0.77404E-03  8376   0.777E-01    0.578E-01
DAV:  27    -0.639513173338E+03   -0.60391E-02   -0.13975E-02  8568   0.948E-01    0.456E-01
DAV:  28    -0.639515588575E+03   -0.24152E-02   -0.27827E-03  7336   0.387E-01    0.448E-01
DAV:  29    -0.639519398772E+03   -0.38102E-02   -0.55420E-03  7496   0.667E-01    0.320E-01
DAV:  30    -0.639523223424E+03   -0.38247E-02   -0.90605E-03  8368   0.711E-01    0.389E-01
DAV:  31    -0.639529685137E+03   -0.64617E-02   -0.18249E-02  8456   0.138E+00    0.346E-01
DAV:  32    -0.639531655932E+03   -0.19708E-02   -0.88797E-03  8440   0.454E-01    0.363E-01
DAV:  33    -0.639532064621E+03   -0.40869E-03   -0.60676E-04  5912   0.143E-01    0.359E-01
DAV:  34    -0.639532020870E+03    0.43751E-04   -0.10836E-04  4440   0.909E-02
   1 F= -.63953202E+03 E0= -.63952838E+03  d E =-.727481E-02  mag=   -11.2532

  FREE ENERGIE OF THE ION-ELECTRON SYSTEM (eV)
  ---------------------------------------------------
  free  energy   TOTEN  =      -639.53202087 eV

  energy  without entropy=     -639.52474606  energy(sigma->0) =     -639.52838346

 dipolmoment           0.000000      0.000000     -0.351095 electrons x Angstroem

 POSITION                                       TOTAL-FORCE (eV/Angst)
 -----------------------------------------------------------------------------------
      0.58241      5.53429     23.03055        -0.040741     -0.068460      0.029153
      2.16608      5.88278     22.79947         0.018051     -0.014988      0.061459
      1.14417      7.02445     23.39897         0.028940      0.101706      0.114288
      1.22685      6.26089     22.74050        -0.037094      0.058246     -0.213819
      0.31094      0.34638      8.06918         0.142674      0.123810     -0.133756
      3.72693      7.70893      8.09324        -0.091516     -0.159978     -0.159078
      1.64880      9.22002     10.34719         0.035029      0.060274     -0.161808
      1.93576      2.28066     10.56187         0.158672      0.126631     -0.209394
      5.38113      5.90597     10.65501        -0.109250     -0.174082     -0.145137
      3.50670      7.66867     13.06973        -0.037215     -0.032390     -0.108513
      7.23136      4.36690     13.25224        -0.044624     -0.053587     -0.085712
      4.99789      5.86070     15.59512         0.070284     -0.139797     -0.303989
      5.08247      9.74956     15.74547         0.182062      0.063643      0.012368
      1.31117      2.50383     15.86998        -0.034206     -0.078653      0.099187
      7.02094      4.40041     18.27412         0.007041     -0.363795      0.009700
      3.45037      0.88405     18.34957         0.158647      0.327591      0.266582
      0.92747      1.10131     20.30277         0.068285      0.308625      0.181213
      0.69391      6.91772     20.70699         0.064536     -0.296725      0.270828
      4.70739      9.98336     20.88383        -0.130763      0.357494      0.146250
      2.97284      5.51518      7.22924        -0.579116      1.094919     -0.504121
      5.57785      2.05479      7.92138         0.886728     -0.073667     -0.154913
      2.29674      2.04894      8.03321        -0.467360     -0.145498      0.134776
      5.67559      5.62997      8.09726         0.129617      0.663495     -0.046268
      2.02160      9.57746      7.91389        -0.302877     -0.401000      0.090358
      5.42865      9.57183      8.10935         0.271069     -0.297813      0.070801
      3.87462      3.87738     10.53098        -0.288736      0.293871      0.743414
      3.94210      0.43229     10.71232        -0.109267      0.062348      1.087406
      0.14091      0.36238     10.56024         0.257251     -0.154600     -0.132757
      0.00010      3.94791     10.53797         0.264371      0.221912      0.044632
      3.61791      7.72684     10.58125        -0.165473     -0.068941      0.060390
      7.08580      7.74896     10.79621         0.035557     -0.077690     -0.248996
      6.09570      2.26671     12.58243        -0.001954      0.609568      1.088315
      1.61321      9.56007     13.07389         0.468624      0.033999     -0.206319
      5.39407      9.58574     13.08036        -0.351180     -0.131102      0.179033
      1.66179      2.27238     13.17057         0.183859      0.281743      0.088102
      5.40058      6.06573     13.17288        -0.169247     -0.036208      0.070167
      1.54587      6.14895     13.35539         0.168904     -0.143170     -0.169269
      7.19342      0.48868     15.49776        -0.154446      0.181437      0.148311
      7.04350      7.91605     15.65593        -0.244750     -0.023107      0.333629
      3.30760      7.86179     15.68033         0.177032      0.195769      0.126192
      3.26746      0.57293     15.73304         0.184839      0.039817     -0.057971
      6.97871      4.37322     15.75902        -0.058959     -0.060581      0.041229
      3.06471      4.37143     15.97976         0.244287     -0.186901     -0.421148
      1.78350      9.75794     17.82663        -0.515770      0.275854      0.913306
      4.93711      6.22507     18.18169         0.595118     -0.242568      0.067457
      1.51383      6.20339     18.19047        -0.316727      0.207910      0.546197
      4.87022      9.73581     18.26218         0.538681      0.652354     -0.120788
      1.46563      2.60351     18.34084        -0.362685     -0.264642      0.085024
      5.02965      2.78759     18.24839         0.112875     -0.172285     -0.950092
      2.96452      7.90493     20.63064         0.489923      0.092718      0.483168
      3.26476      4.47437     20.81766        -0.631434      0.485865      0.297862
      6.60046      4.70250     20.71372         0.021909      0.488275     -0.028706
      5.92698      7.84203     21.58880        -0.110717      0.369678     -0.023777
      3.29645      1.04582     20.84285        -0.574010     -0.563213     -0.216723
      6.25027      1.29638     21.56074         0.808443     -0.710310      0.159242
      4.03977      3.85714      8.24853        -0.153385     -0.736835     -0.539221
      3.91640      0.35004      8.47424        -0.835840      0.056095     -1.947771
      5.64289      2.18232     10.30031         0.129800     -0.492082     -0.095109
      5.39181      9.44327     10.58781         0.516751     -0.022862      0.096300
      0.09397      0.37378     13.11770        -0.444087      0.365350     -0.458225
      7.14650      7.85860     13.22130        -0.294069     -0.630459     -0.455235
      1.38487      9.62277     15.42178         0.226223     -0.306692      0.475019
      1.41725      6.10094     15.77426         0.181382      0.140667     -0.252799
      3.37444      8.00078     18.32671        -1.153263     -0.328722     -1.043743
      3.17914      4.36698     18.38599        -0.348483      0.241860     -0.473528
      4.73909      6.22141     20.41612         0.813170      0.401384      0.600363
      4.98086      2.90671     20.51130         0.148041     -1.090510      1.313582
      0.44496      5.03218      8.57489         0.167948     -0.004791     -0.123374
      3.77780      1.74619     13.83642         0.022165     -0.062957      0.080716
      0.22206      9.48693     19.41923         0.180457     -0.173249     -0.423959
 -----------------------------------------------------------------------------------
    total drift:                               -0.029839     -0.010859     -0.310662
```

For NH₃ alone:

```
  FREE ENERGIE OF THE ION-ELECTRON SYSTEM (eV)
  ---------------------------------------------------
  free  energy   TOTEN  =       -20.19720939 eV

  energy  without entropy=      -20.19720939  energy(sigma->0) =      -20.19720939
```

So E = −639.5284 − (−618.2099) − (−20.1972) = −1.121 eV, against PET-MAD's −1.057. The largest force on the molecule's atoms is 0.22 eV/Å.

With H₂O:

```
       N       E                     dE             d eps       ncg     rms          rms(c)
DAV:   1    -0.634650107694E+03   -0.63465E+03   -0.24549E+00  8360   0.164E+01    0.507E+00
DAV:   2    -0.633806362459E+03    0.84375E+00   -0.49496E+00  8256   0.130E+01    0.136E+00
DAV:   3    -0.633815168725E+03   -0.88063E-02   -0.23484E-01  8352   0.306E+00    0.101E+00
DAV:   4    -0.633794527375E+03    0.20641E-01   -0.60572E-02  8352   0.129E+00    0.676E-01
DAV:   5    -0.633775809834E+03    0.18718E-01   -0.41939E-02  8288   0.898E-01    0.375E-01
DAV:   6    -0.633773042223E+03    0.27676E-02   -0.37147E-02  8448   0.739E-01    0.346E-01
DAV:   7    -0.633774213183E+03   -0.11710E-02   -0.60378E-03  8232   0.453E-01    0.322E-01
DAV:   8    -0.633774065331E+03    0.14785E-03   -0.19987E-03  6776   0.197E-01    0.387E-01
DAV:   9    -0.633774820038E+03   -0.75471E-03   -0.62008E-04  5728   0.253E-01    0.352E-01
DAV:  10    -0.633778818611E+03   -0.39986E-02   -0.10606E-02  8376   0.695E-01    0.498E-01
DAV:  11    -0.633777315605E+03    0.15030E-02   -0.29001E-03  7760   0.290E-01    0.477E-01
DAV:  12    -0.633775360759E+03    0.19548E-02   -0.37628E-04  4760   0.322E-01    0.549E-01
DAV:  13    -0.633773217405E+03    0.21434E-02   -0.20045E-03  7488   0.293E-01    0.531E-01
DAV:  14    -0.633766890041E+03    0.63274E-02   -0.77655E-03  7408   0.750E-01    0.369E-01
DAV:  15    -0.633759248481E+03    0.76416E-02   -0.18351E-02  8400   0.140E+00    0.497E-01
DAV:  16    -0.633757374367E+03    0.18741E-02   -0.27176E-02  8416   0.683E-01    0.481E-01
DAV:  17    -0.633756970665E+03    0.40370E-03   -0.28683E-03  8224   0.286E-01    0.456E-01
DAV:  18    -0.633756334810E+03    0.63586E-03   -0.67316E-04  5080   0.124E-01    0.414E-01
DAV:  19    -0.633752329051E+03    0.40058E-02   -0.90391E-03  8408   0.708E-01    0.418E-01
DAV:  20    -0.633751242345E+03    0.10867E-02   -0.49272E-03  8088   0.333E-01    0.430E-01
DAV:  21    -0.633751500188E+03   -0.25784E-03   -0.64853E-04  6384   0.149E-01    0.444E-01
DAV:  22    -0.633751806615E+03   -0.30643E-03   -0.35940E-04  4624   0.111E-01    0.477E-01
DAV:  23    -0.633754603794E+03   -0.27972E-02   -0.72610E-03  7888   0.661E-01    0.504E-01
DAV:  24    -0.633756331039E+03   -0.17272E-02   -0.52706E-03  8168   0.378E-01    0.500E-01
DAV:  25    -0.633756382364E+03   -0.51325E-04   -0.81053E-04  6768   0.135E-01    0.503E-01
DAV:  26    -0.633755267656E+03    0.11147E-02   -0.96473E-04  4936   0.274E-01    0.485E-01
DAV:  27    -0.633750078259E+03    0.51894E-02   -0.21269E-02  8512   0.114E+00    0.512E-01
DAV:  28    -0.633749355763E+03    0.72250E-03   -0.11452E-02  8264   0.481E-01    0.535E-01
DAV:  29    -0.633749842703E+03   -0.48694E-03   -0.11884E-03  7104   0.197E-01    0.530E-01
DAV:  30    -0.633749687025E+03    0.15568E-03   -0.70290E-05  4160   0.105E-01    0.532E-01
DAV:  31    -0.633749246796E+03    0.44023E-03   -0.16484E-04  4384   0.882E-02    0.524E-01
DAV:  32    -0.633749636914E+03   -0.39012E-03   -0.88683E-05  4016   0.130E-01    0.522E-01
DAV:  33    -0.633751369220E+03   -0.17323E-02   -0.86522E-04  4912   0.328E-01    0.498E-01
DAV:  34    -0.633758654654E+03   -0.72854E-02   -0.52823E-02  8448   0.196E+00    0.529E-01
DAV:  35    -0.633769528918E+03   -0.10874E-01   -0.87932E-02  8576   0.141E+00    0.115E+00
DAV:  36    -0.633768084107E+03    0.14448E-02   -0.11826E-02  7704   0.586E-01    0.104E+00
DAV:  37    -0.633763634991E+03    0.44491E-02   -0.55171E-03  6856   0.447E-01    0.797E-01
DAV:  38    -0.633765878275E+03   -0.22433E-02   -0.53027E-03  7680   0.312E-01    0.984E-01
DAV:  39    -0.633760179088E+03    0.56992E-02   -0.81976E-03  7552   0.682E-01    0.789E-01
DAV:  40    -0.633757348534E+03    0.28306E-02   -0.12211E-02  8432   0.713E-01    0.727E-01
DAV:  41    -0.633751760487E+03    0.55880E-02   -0.22336E-02  8544   0.113E+00    0.660E-01
DAV:  42    -0.633752932306E+03   -0.11718E-02   -0.11518E-02  8168   0.371E-01    0.665E-01
DAV:  43    -0.633753209186E+03   -0.27688E-03   -0.66340E-04  6728   0.175E-01    0.662E-01
DAV:  44    -0.633753020423E+03    0.18876E-03   -0.57376E-05  4120   0.790E-02    0.666E-01
DAV:  45    -0.633753343295E+03   -0.32287E-03   -0.13177E-03  4960   0.247E-01    0.570E-01
DAV:  46    -0.633751044685E+03    0.22986E-02   -0.12986E-02  8368   0.746E-01    0.512E-01
DAV:  47    -0.633752962207E+03   -0.19175E-02   -0.25507E-03  7592   0.351E-01    0.473E-01
DAV:  48    -0.633752876822E+03    0.85385E-04   -0.22967E-04  4856   0.109E-01    0.466E-01
DAV:  49    -0.633752824527E+03    0.52295E-04   -0.77067E-05  3848   0.642E-02
   1 F= -.63375282E+03 E0= -.63375282E+03  d E =-.572752E-08  mag=    -9.9964

  FREE ENERGIE OF THE ION-ELECTRON SYSTEM (eV)
  ---------------------------------------------------
  free  energy   TOTEN  =      -633.75282453 eV

  energy  without entropy=     -633.75282452  energy(sigma->0) =     -633.75282452

 dipolmoment           0.000000      0.000000      0.252873 electrons x Angstroem

 POSITION                                       TOTAL-FORCE (eV/Angst)
 -----------------------------------------------------------------------------------
      1.96207      5.56051     22.39012        -0.088718      0.052210      0.059705
      0.50629      5.68146     22.87781        -0.049965     -0.035578      0.036152
      1.25001      6.20570     22.55602         0.107977      0.061326     -0.129348
      0.31094      0.34638      8.06918         0.074127     -0.090507      0.070609
      3.72693      7.70893      8.09324        -0.009380      0.146750      0.165230
      1.64880      9.22002     10.34719        -0.050654     -0.023592      0.307003
      1.93576      2.28066     10.56187        -0.013657     -0.094331      0.151792
      5.38113      5.90597     10.65501         0.020180      0.162667      0.192411
      3.50670      7.66867     13.06973        -0.187529      0.117516      0.117849
      7.23136      4.36690     13.25224         0.086118      0.087751      0.187189
      4.99789      5.86070     15.59512         0.134319      0.054075     -0.237850
      5.08247      9.74956     15.74547         0.250861      0.029629     -0.161342
      1.31117      2.50383     15.86998        -0.069733     -0.196212      0.147201
      7.02415      4.39995     18.27529         0.005766     -0.397875     -0.020825
      3.45178      0.88287     18.34903         0.057509      0.421074      0.163934
      0.93054      1.10662     20.30881         0.038918      0.397551      0.149406
      0.67947      7.00121     20.67576         0.001716     -0.364944      0.190218
      4.70076      9.97422     20.90103        -0.092527      0.411296      0.221688
      2.97284      5.51518      7.22924        -0.070037     -0.018616     -0.138657
      5.57785      2.05479      7.92138         0.624527      0.339215     -0.286952
      2.29674      2.04894      8.03321        -0.250463      0.324866     -0.020133
      5.67559      5.62997      8.09726         0.132986      0.293967     -0.064296
      2.02160      9.57746      7.91389        -0.307890     -0.352819     -0.054664
      5.42865      9.57183      8.10935         0.188534     -0.175519     -0.194520
      3.87462      3.87738     10.53098        -0.241394      0.352051     -0.029132
      3.94210      0.43229     10.71232        -0.163022      0.239783      0.860463
      0.14091      0.36238     10.56024         0.227961      0.020897     -0.505809
      0.00010      3.94791     10.53797         0.238545      0.230369     -0.031482
      3.61791      7.72684     10.58125        -0.136042     -0.161817     -0.305986
      7.08580      7.74896     10.79621        -0.151420     -0.103624     -0.712587
      6.09570      2.26671     12.58243        -0.100397      0.810561      0.524897
      1.61321      9.56007     13.07389         0.268261     -0.338519     -1.304117
      5.39407      9.58574     13.08036        -0.596876     -0.092152     -0.138714
      1.66179      2.27238     13.17057         0.326548      0.278221     -0.112941
      5.40058      6.06573     13.17288        -0.170180     -0.177601     -0.295492
      1.54587      6.14895     13.35539         0.383233     -0.415310     -0.189730
      7.19342      0.48868     15.49776        -0.502345      0.605507     -0.014504
      7.04350      7.91605     15.65593        -0.861384     -0.676828      0.164933
      3.30760      7.86179     15.68033         0.375204     -0.011301      0.354900
      3.26746      0.57293     15.73304         0.436009      0.304370     -0.243251
      6.97871      4.37322     15.75902        -0.076099     -0.108054      0.024810
      3.06471      4.37143     15.97976         0.300542     -0.244693     -0.339719
      1.78350      9.75794     17.82663        -0.578047      0.145722      0.958612
      4.93711      6.22507     18.18169         0.538557     -0.257948      0.247536
      1.51383      6.20339     18.19047        -0.210194      0.210330      0.692967
      4.87022      9.73581     18.26218         0.839551      0.522399      0.230575
      1.46563      2.60351     18.34084        -0.366205     -0.237821      0.148166
      5.02965      2.78759     18.24839         0.119688     -0.145909     -0.881412
      2.96452      7.90493     20.63064         0.565359      0.034889      0.243828
      3.26476      4.47437     20.81766        -0.622682      0.445447      0.409956
      6.60046      4.70250     20.71372        -0.048595      0.513910     -0.033792
      5.92698      7.84203     21.58880        -0.149475      0.308543      0.006045
      3.29645      1.04582     20.84285        -0.523872     -0.631988     -0.212779
      6.25027      1.29638     21.56074         0.759709     -0.686747      0.131148
      4.03977      3.85714      8.24853        -0.429294     -0.269156     -0.487375
      3.91640      0.35004      8.47424        -0.636296     -0.107403     -1.766455
      5.64289      2.18232     10.30031         0.307596     -0.625175      0.423959
      5.39181      9.44327     10.58781         0.697670     -0.229773      0.656806
      0.09397      0.37378     13.11770        -0.019338      0.055008      0.325603
      7.14650      7.85860     13.22130         0.025066     -0.200239      0.208191
      1.38487      9.62277     15.42178         0.448747      0.013312      0.609896
      1.41725      6.10094     15.77426        -0.015162      0.419680     -0.465790
      3.37444      8.00078     18.32671        -1.163072     -0.107103     -1.078548
      3.17914      4.36698     18.38599        -0.369714      0.235182     -0.598014
      4.73909      6.22141     20.41612         0.835148      0.389911      0.517943
      4.98086      2.90671     20.51130         0.226384     -1.118302      1.318044
      0.44496      5.03218      8.57489        -0.219014     -0.079916     -0.086217
      3.77780      1.74619     13.83642        -0.137496     -0.094324      0.370179
      0.21659      9.50407     19.41268         0.034852     -0.164290     -0.447411
 -----------------------------------------------------------------------------------
    total drift:                               -0.018432     -0.036305     -0.031797
```

For H₂O alone:

```
  FREE ENERGIE OF THE ION-ELECTRON SYSTEM (eV)
  ---------------------------------------------------
  free  energy   TOTEN  =       -15.06444121 eV

  energy  without entropy=      -15.06444121  energy(sigma->0) =      -15.06444121
```

So E = −633.7528 − (−618.2099) − (−15.0644) = −0.478 eV, against PET-MAD's −0.972. The largest force on the molecule's atoms is 0.18 eV/Å.

With CO₂:

```
       N       E                     dE             d eps       ncg     rms          rms(c)
DAV:   1    -0.647538031910E+03   -0.64754E+03   -0.23239E+01  8200   0.297E+01    0.169E+01
DAV:   2    -0.645221751478E+03    0.23163E+01   -0.29372E+01  8296   0.451E+01    0.132E+01
DAV:   3    -0.644386927112E+03    0.83482E+00   -0.51508E+00  8296   0.118E+01    0.806E+00
DAV:   4    -0.643986054633E+03    0.40087E+00   -0.67965E-01  8656   0.690E+00    0.631E+00
DAV:   5    -0.643629869547E+03    0.35619E+00   -0.52215E-01  8808   0.641E+00    0.421E+00
DAV:   6    -0.643675423563E+03   -0.45554E-01   -0.91809E-01  8592   0.606E+00    0.261E+00
DAV:   7    -0.643701096963E+03   -0.25673E-01   -0.25945E-01  8560   0.291E+00    0.182E+00
DAV:   8    -0.643729985024E+03   -0.28888E-01   -0.10392E-01  8480   0.187E+00    0.132E+00
DAV:   9    -0.643729184578E+03    0.80045E-03   -0.42168E-02  8592   0.252E+00    0.716E-01
DAV:  10    -0.643733306006E+03   -0.41214E-02   -0.36353E-02  8448   0.123E+00    0.891E-01
DAV:  11    -0.643739513132E+03   -0.62071E-02   -0.26423E-02  8192   0.643E-01    0.886E-01
DAV:  12    -0.643740185634E+03   -0.67250E-03   -0.54439E-03  8616   0.626E-01    0.396E-01
DAV:  13    -0.643746837436E+03   -0.66518E-02   -0.89984E-03  7544   0.336E-01    0.378E-01
DAV:  14    -0.643752881337E+03   -0.60439E-02   -0.48360E-03  8424   0.546E-01    0.341E-01
DAV:  15    -0.643759728720E+03   -0.68474E-02   -0.80675E-03  8696   0.726E-01    0.317E-01
DAV:  16    -0.643765537765E+03   -0.58090E-02   -0.57983E-03  8720   0.627E-01    0.274E-01
DAV:  17    -0.643772349148E+03   -0.68114E-02   -0.62120E-03  7632   0.900E-01    0.366E-01
DAV:  18    -0.643774032731E+03   -0.16836E-02   -0.60822E-03  8496   0.573E-01    0.229E-01
DAV:  19    -0.643780791159E+03   -0.67584E-02   -0.11099E-02  8504   0.861E-01    0.197E-01
DAV:  20    -0.643783756265E+03   -0.29651E-02   -0.66028E-03  8624   0.467E-01    0.202E-01
DAV:  21    -0.643784969876E+03   -0.12136E-02   -0.11644E-03  6384   0.210E-01    0.203E-01
DAV:  22    -0.643792480407E+03   -0.75105E-02   -0.16622E-02  8280   0.134E+00    0.163E-01
DAV:  23    -0.643798442986E+03   -0.59626E-02   -0.25806E-02  8744   0.111E+00    0.168E-01
DAV:  24    -0.643798633830E+03   -0.19084E-03   -0.25103E-03  7352   0.354E-01    0.158E-01
DAV:  25    -0.643796510476E+03    0.21234E-02   -0.83529E-04  5752   0.425E-01    0.164E-01
DAV:  26    -0.643796645974E+03   -0.13550E-03   -0.51090E-04  5408   0.156E-01    0.169E-01
DAV:  27    -0.643784760202E+03    0.11886E-01   -0.24434E-02  8416   0.174E+00    0.241E-01
DAV:  28    -0.643787979130E+03   -0.32189E-02   -0.80544E-03  7944   0.470E-01    0.233E-01
DAV:  29    -0.643786742994E+03    0.12361E-02   -0.15780E-03  6656   0.387E-01    0.352E-01
DAV:  30    -0.643787072358E+03   -0.32936E-03   -0.23042E-03  8240   0.400E-01    0.188E-01
DAV:  31    -0.643792416369E+03   -0.53440E-02   -0.69082E-03  8496   0.838E-01    0.187E-01
DAV:  32    -0.643794915551E+03   -0.24992E-02   -0.56373E-03  7312   0.466E-01    0.202E-01
DAV:  33    -0.643796269114E+03   -0.13536E-02   -0.14092E-03  7000   0.262E-01    0.201E-01
DAV:  34    -0.643797460835E+03   -0.11917E-02   -0.85555E-04  5776   0.211E-01    0.196E-01
DAV:  35    -0.643797499270E+03   -0.38435E-04   -0.61827E-04  5528   0.153E-01
   1 F= -.64379750E+03 E0= -.64379407E+03  d E =-.685277E-02  mag=   -11.2463

  FREE ENERGIE OF THE ION-ELECTRON SYSTEM (eV)
  ---------------------------------------------------
  free  energy   TOTEN  =      -643.79749927 eV

  energy  without entropy=     -643.79064650  energy(sigma->0) =     -643.79407288

 dipolmoment           0.000000      0.000000     -0.038548 electrons x Angstroem

 POSITION                                       TOTAL-FORCE (eV/Angst)
 -----------------------------------------------------------------------------------
      0.93177      5.31614     23.38609        -0.086137     -0.132859      0.012144
      1.25445      6.25584     22.77678         0.104127      0.338399     -0.208996
      0.62423      4.39739     24.00856        -0.030760     -0.171487      0.125222
      0.31094      0.34638      8.06918         0.143332      0.121920     -0.140086
      3.72693      7.70893      8.09324        -0.094631     -0.163733     -0.166170
      1.64880      9.22002     10.34719         0.033298      0.057386     -0.171337
      1.93576      2.28066     10.56187         0.157657      0.126313     -0.211883
      5.38113      5.90597     10.65501        -0.107572     -0.170630     -0.151187
      3.50670      7.66867     13.06973        -0.040712     -0.035624     -0.105418
      7.23136      4.36690     13.25224        -0.037415     -0.052730     -0.081774
      4.99789      5.86070     15.59512         0.070519     -0.143166     -0.287357
      5.08247      9.74956     15.74547         0.180392      0.059945      0.010571
      1.31117      2.50383     15.86998        -0.034459     -0.072352      0.108691
      7.02174      4.38731     18.27701        -0.012409     -0.364325      0.011966
      3.45168      0.87991     18.34844         0.160804      0.380373      0.320891
      0.93276      1.12149     20.32040         0.068096      0.349287      0.216858
      0.64490      7.02587     20.54787         0.066327     -0.309713      0.238174
      4.70054      9.97741     20.89931        -0.138979      0.395691      0.195617
      2.97284      5.51518      7.22924        -0.578970      1.104212     -0.512526
      5.57785      2.05479      7.92138         0.881276     -0.075688     -0.154328
      2.29674      2.04894      8.03321        -0.462414     -0.152020      0.133844
      5.67559      5.62997      8.09726         0.133782      0.665813     -0.035757
      2.02160      9.57746      7.91389        -0.308506     -0.405413      0.091107
      5.42865      9.57183      8.10935         0.260637     -0.293588      0.069690
      3.87462      3.87738     10.53098        -0.286369      0.293407      0.743577
      3.94210      0.43229     10.71232        -0.110213      0.060208      1.077486
      0.14091      0.36238     10.56024         0.256482     -0.155734     -0.130361
      0.00010      3.94791     10.53797         0.263552      0.218669      0.051822
      3.61791      7.72684     10.58125        -0.164407     -0.067852      0.066795
      7.08580      7.74896     10.79621         0.022019     -0.075626     -0.258329
      6.09570      2.26671     12.58243         0.000142      0.610764      1.088906
      1.61321      9.56007     13.07389         0.450224      0.022864     -0.204825
      5.39407      9.58574     13.08036        -0.355970     -0.121318      0.173933
      1.66179      2.27238     13.17057         0.179814      0.281331      0.091768
      5.40058      6.06573     13.17288        -0.155894     -0.029854      0.072180
      1.54587      6.14895     13.35539         0.174644     -0.158289     -0.158059
      7.19342      0.48868     15.49776        -0.143508      0.176301      0.159714
      7.04350      7.91605     15.65593        -0.238197     -0.033667      0.343473
      3.30760      7.86179     15.68033         0.168800      0.197556      0.116826
      3.26746      0.57293     15.73304         0.186282      0.044061     -0.066703
      6.97871      4.37322     15.75902        -0.053079     -0.053543      0.043499
      3.06471      4.37143     15.97976         0.224870     -0.168239     -0.418815
      1.78350      9.75794     17.82663        -0.450627      0.260761      0.837287
      4.93711      6.22507     18.18169         0.601865     -0.217014      0.042240
      1.51383      6.20339     18.19047        -0.348987      0.233071      0.488425
      4.87022      9.73581     18.26218         0.527461      0.635213     -0.125686
      1.46563      2.60351     18.34084        -0.344766     -0.270312      0.072986
      5.02965      2.78759     18.24839         0.097641     -0.169714     -0.978570
      2.96452      7.90493     20.63064         0.277369     -0.068432      0.585760
      3.26476      4.47437     20.81766        -0.640456      0.538667      0.256790
      6.60046      4.70250     20.71372         0.202789      0.705516      0.003780
      5.92698      7.84203     21.58880         0.027654      0.284933     -0.062860
      3.29645      1.04582     20.84285        -0.541020     -0.563753     -0.251039
      6.25027      1.29638     21.56074         0.767122     -0.701326      0.116040
      4.03977      3.85714      8.24853        -0.145167     -0.728597     -0.548120
      3.91640      0.35004      8.47424        -0.831224      0.058059     -1.950795
      5.64289      2.18232     10.30031         0.133446     -0.489499     -0.092748
      5.39181      9.44327     10.58781         0.522770     -0.024455      0.099865
      0.09397      0.37378     13.11770        -0.450485      0.363482     -0.466770
      7.14650      7.85860     13.22130        -0.303225     -0.626346     -0.455005
      1.38487      9.62277     15.42178         0.231497     -0.293402      0.483775
      1.41725      6.10094     15.77426         0.172585      0.144602     -0.314701
      3.37444      8.00078     18.32671        -1.091014     -0.372404     -1.060512
      3.17914      4.36698     18.38599        -0.281220      0.203625     -0.358701
      4.73909      6.22141     20.41612         0.686186      0.308164      0.686672
      4.98086      2.90671     20.51130         0.121634     -1.119443      1.372072
      0.44496      5.03218      8.57489         0.163089     -0.001690     -0.120628
      3.77780      1.74619     13.83642         0.018848     -0.060900      0.084565
      0.21161      9.52435     19.40378         0.129760     -0.125855     -0.444964
 -----------------------------------------------------------------------------------
    total drift:                               -0.014578     -0.001592     -0.072672
```

For CO₂ alone:

```
  FREE ENERGIE OF THE ION-ELECTRON SYSTEM (eV)
  ---------------------------------------------------
  free  energy   TOTEN  =       -25.19075556 eV

  energy  without entropy=      -25.19075556  energy(sigma->0) =      -25.19075556
```

So E = −643.7941 − (−618.2099) − (−25.1908) = −0.393 eV, against PET-MAD's −0.577. The largest force on the molecule's atoms is 0.41 eV/Å.

### Result

| Molecule | PET-MAD (eV) | DFT at that geometry, where checked (eV) | Closest contacts (Å) |
| --- | --- | --- | --- |
| NH₃ | −1.06 | −1.12 | N–Mg 2.20, H–S 2.67 |
| H₂O | −0.97 | −0.48 | O–Mg 2.12, H–S 2.31 |
| CO₂ | −0.58 | −0.39 | O–Mg 2.44, C–S 3.21 |
| CO | −0.51 |  | C–Mg 2.34, O–Mg 3.46 |
| H₂O, split | 0.61 |  | H–S 1.34, O–Mg 1.93 |

DFT differs from PET-MAD by −0.06, +0.49 and +0.18 eV. The largest in size, 0.49 eV, is taken as PET-MAD's error bar for the molecules that were checked.

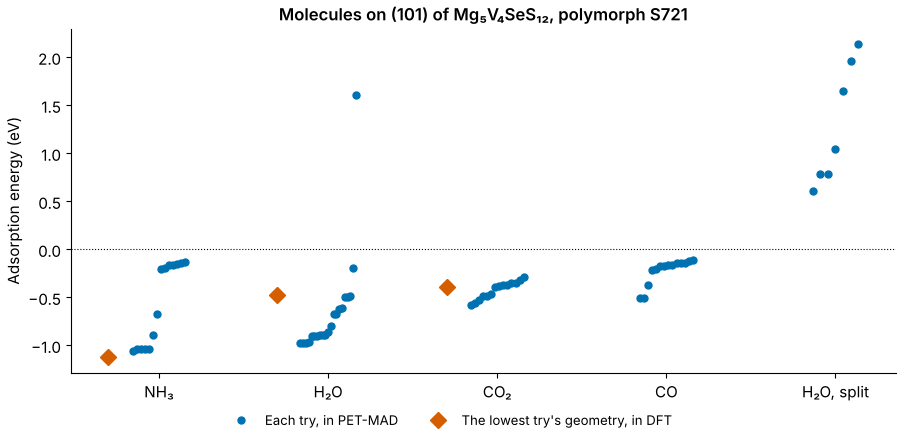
The adsorption energy at the end of each try that counts. Below zero the molecule is bound.

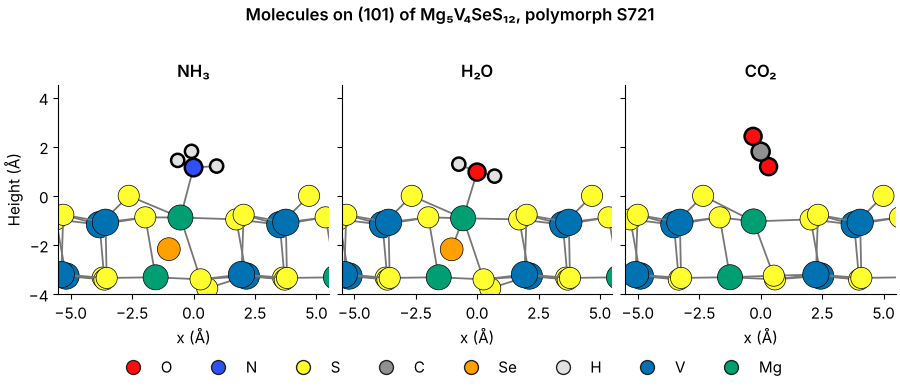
The geometries of the most strongly bound molecules in PET-MAD, seen along y, with a slice of the slab 7.2 Å deep. The molecule's atoms have heavy outlines and are drawn in front, and heights are from the face's outermost atom, which can lie outside the slice.

### Limits

These are static energies at 0 K for one molecule in each cell, with no zero-point energy or entropy. No barrier to splitting was calculated, and a search from random starts can miss the lowest site. Molecules with a spin, such as O₂, were left out, as PET-MAD has none. CO₂ was only started straight, and its lowest try stayed nearly so. Bent and bonded to the face, it might bind far more strongly. Under H₂O, split, an atom of the face moves 1.7 Å.

In DFT the net moment is 11.2 μB in size for the clean slab, but 10.0 with H₂O. So that energy includes a change of spin state, which may be an accident of the run rather than the molecule's doing, and the ± may include it too.

## Optical transitions of the defects in polymorph S721 of Mg₅V₄SeS₁₂

Light moves an electron faster than the atoms can follow. So a defect absorbs at its level's distance from a band plus the energy by which its new charge then relaxes, and emits at that distance less the relaxation of its old one. Each of those relaxation energies needs one charge calculated with the atoms where the other charge had left them.

The supercell of 88 atoms, the settings of VASP's r²SCAN+rVV10+U, the formation energy and the crystal's chemical potentials are those of the native point defects. There the perfect cell's energy was −802.9625 eV, and the band edges gave E_v = 3.959 eV and a gap of 1.35 eV.

In such a cell the atoms screen the old charge q′, and only the electrons screen the new one, q. A unit charge's images cost 0.2554 eV with the electronic permittivity (as DFT gave it for the dielectric response, with principal values of 5.59, 6.93 and 8.14) and 0.1115 eV with the static one, so the relaxed atoms hold a charge p = −q′(1 − 0.1115/0.2554). After Gake, Kumagai, Freysoldt and Oba, the correction is then the old charge's own, less 0.2554(q′ + p)², plus 0.2554(q + p)², less (q + p)C + (q − q′)C′. C is the constant by which the sudden change of potential at the far atoms differs from a point charge's, and C′ is the old charge's such constant, from its table. That point charge is put on the atom with the largest share of the orbital, if that is over a quarter, and otherwise on the defect. A transition's error bar has those two constants' scatter and the two states' change with k. Levels in the gap were taken with common defects first. The list needn't be complete, and some of its defects may be rare.

### The V-on-Mg antisite (+1/0)

Among the native defects, the two relaxed states gave these values.

| State | E_defect − E_perfect (eV) | Far atoms' constant (V) | E_corr (eV) | E_f against the pure elements, at E_F = 0 (eV) |
|---|---|---|---|---|
| V-on-Mg antisite at +1 | −11.028 | 0.053 | 0.059 | −1.98 |
| V-on-Mg antisite at 0 | −6.950 | 0.000 | 0.000 | −1.92 |

At charge +1, with the atoms of charge 0, VASP ended with these iterations and levels, in eV.

```
       N       E                     dE             d eps       ncg     rms          rms(c)
...
DAV:  44    -0.813688743333E+03    0.30500E-02   -0.93038E-03  1584   0.307E-01    0.271E-01
DAV:  45    -0.813693932182E+03   -0.51888E-02   -0.32852E-02  1576   0.515E-01    0.339E-01
DAV:  46    -0.813697022993E+03   -0.30908E-02   -0.17238E-02  1464   0.305E-01    0.315E-01
DAV:  47    -0.813698811029E+03   -0.17880E-02   -0.43648E-03  1344   0.163E-01    0.251E-01
DAV:  48    -0.813698186826E+03    0.62420E-03   -0.74901E-04   984   0.989E-02    0.233E-01
DAV:  49    -0.813698130754E+03    0.56072E-04   -0.10232E-04   648   0.286E-02
   1 F= -.81369813E+03 E0= -.81369557E+03  d E =-.512465E-02  mag=     2.0000

  free  energy   TOTEN  =      -813.69813075 eV
  energy  without entropy=     -813.69300611  energy(sigma->0) =     -813.69556843

 spin component 1
 k-point     1 :       0.2300   -0.2300    0.2080
  band No.  band energies     occupation
    264       3.4259      1.00000
    265       3.4900      1.00000
    266       3.5167      1.00000
    267       3.7287      0.99970
    268       3.7476      0.98209
    269       3.7573      0.92172
    270       3.7957      0.09649
    271       5.3620      0.00000
    272       5.3959      0.00000
    273       5.5835      0.00000
    274       5.6498      0.00000
    275       5.6620      0.00000
 spin component 2
 k-point     1 :       0.2300   -0.2300    0.2080
  band No.  band energies     occupation
    262       3.4390      1.00000
    263       3.4772      1.00000
    264       3.5373      1.00000
    265       3.5773      1.00000
    266       3.5862      1.00000
    267       3.6360      1.00000
    268       5.3513      0.00000
    269       5.4009      0.00000
    270       5.5534      0.00000
    271       5.6255      0.00000
    272       5.6656      0.00000
    273       5.7040      0.00000
```

This single point took 8 min of wall time on 16 CPU cores. Its potentials at the atoms were these, and are compared with those of the old charge's relaxed cell. Its atoms are Mg 1 to 19, S 20 to 67, V 68 to 84 and Se 85 to 88.

```
       1 -39.9146       2 -40.2117       3 -40.2378       4 -40.6366       5 -40.2173
       6 -39.9416       7 -40.1861       8 -40.2374       9 -40.6497      10 -40.2220
      11 -39.9392      12 -40.2131      13 -40.6396      14 -40.2365      15 -39.9478
      16 -40.1981      17 -40.2326      18 -40.6644      19 -40.2332      20 -89.6946
      21 -90.3971      22 -89.1571      23 -88.9891      24 -90.3730      25 -89.6239
      26 -89.1796      27 -89.6801      28 -89.1494      29 -89.6155      30 -89.0127
      31 -89.6957      32 -89.7022      33 -90.4143      34 -89.1748      35 -89.0108
      36 -90.4053      37 -89.6272      38 -89.1897      39 -89.6284      40 -89.1748
      41 -89.6133      42 -89.0143      43 -89.7178      44 -89.7049      45 -90.4142
      46 -89.1413      47 -88.9954      48 -90.3740      49 -89.6302      50 -89.1851
      51 -89.6629      52 -89.1686      53 -89.6125      54 -89.0291      55 -89.7194
      56 -89.7328      57 -90.4124      58 -89.1818      59 -89.0452      60 -90.3961
      61 -89.6916      62 -89.1799      63 -89.6194      64 -89.1765      65 -89.5796
      66 -89.0162      67 -89.7160      68 -54.2243      69 -54.3304      70 -54.0895
      71 -54.4178      72 -54.2144      73 -54.3181      74 -54.0414      75 -54.3886
      76 -51.9024      77 -54.1922      78 -54.3620      79 -54.1179      80 -54.4098
      81 -54.2238      82 -54.3361      83 -54.0495      84 -54.4099      85 -59.1320
      86 -59.1964      87 -59.1679      88 -59.1585
```

Here p = 0.000, and C = 0.097 V with a scatter of 0.097 V, so the correction is 0.000 − 0.2554 × (0.000)² + 0.2554 × (1.000)² − (1.000)(0.097) − (+1)(0.000) = +0.158 eV. Charge +1 then relaxes by (−813.6956 + (0.158)) − (−813.9904 + (0.059)) = 0.39 eV. At these atoms the hole is spread widely enough to count as a band's, so the defect's own relaxation energy may be larger than this.

At charge 0, with the atoms of charge +1, VASP ended with these iterations and levels, in eV.

```
       N       E                     dE             d eps       ncg     rms          rms(c)
DAV:   1    -0.809551738316E+03   -0.80955E+03   -0.13609E-03   688   0.107E-01    0.683E-02
DAV:   2    -0.809551779254E+03   -0.40938E-04   -0.43386E-04   664   0.669E-02    0.402E-02
DAV:   3    -0.809551797305E+03   -0.18051E-04   -0.19683E-04   640   0.365E-02
   1 F= -.80955180E+03 E0= -.80955180E+03  d E =-.361834E-14  mag=     3.0000

  free  energy   TOTEN  =      -809.55179731 eV
  energy  without entropy=     -809.55179731  energy(sigma->0) =     -809.55179731

 spin component 1
 k-point     1 :       0.2300   -0.2300    0.2080
  band No.  band energies     occupation
    265       3.4612      1.00000
    266       3.5140      1.00000
    267       3.7504      1.00000
    268       3.7760      1.00000
    269       3.9337      1.00000
    270       4.0624      1.00000
    271       5.3610      0.00000
    272       5.4454      0.00000
    273       5.4885      0.00000
    274       5.6037      0.00000
    275       5.6539      0.00000
    276       5.8110      0.00000
 spin component 2
 k-point     1 :       0.2300   -0.2300    0.2080
  band No.  band energies     occupation
    262       3.4968      1.00000
    263       3.6032      1.00000
    264       3.7516      1.00000
    265       3.7942      1.00000
    266       3.8758      1.00000
    267       3.9775      1.00000
    268       4.8283      0.00000
    269       5.3404      0.00000
    270       5.4742      0.00000
    271       5.5976      0.00000
    272       5.6087      0.00000
    273       5.6676      0.00000
```

This single point took 27 min of wall time on 16 CPU cores. Its potentials at the atoms were these, and are compared with those of the old charge's relaxed cell. Its atoms are Mg 1 to 19, S 20 to 67, V 68 to 84 and Se 85 to 88.

```
       1 -40.0075       2 -40.2891       3 -40.3570       4 -40.5378       5 -40.3235
       6 -40.0079       7 -40.2566       8 -40.2765       9 -40.7268      10 -40.3067
      11 -39.9909      12 -40.3058      13 -40.7220      14 -40.3525      15 -39.9711
      16 -40.1397      17 -40.2085      18 -40.6659      19 -40.2181      20 -89.7464
      21 -90.3878      22 -89.2725      23 -89.0233      24 -90.3201      25 -89.6937
      26 -89.3028      27 -89.6689      28 -89.2629      29 -89.6844      30 -89.1087
      31 -89.6619      32 -89.7877      33 -90.5043      34 -89.2425      35 -89.0737
      36 -90.5066      37 -89.7060      38 -89.3102      39 -89.6859      40 -89.2427
      41 -89.6493      42 -89.1043      43 -89.6866      44 -89.7269      45 -90.2711
      46 -89.2872      47 -89.0246      48 -90.3572      49 -89.2532      50 -88.8244
      51 -89.6807      52 -89.2086      53 -89.5519      54 -89.1373      55 -89.7758
      56 -89.5923      57 -90.1986      58 -89.1728      59 -89.1123      60 -89.9409
      61 -89.7284      62 -89.2544      63 -89.1580      64 -89.1543      65 -89.6723
      66 -89.0610      67 -89.5925      68 -54.2886      69 -54.3527      70 -54.0359
      71 -54.4474      72 -54.2969      73 -54.3996      74 -54.0500      75 -54.4371
      76 -51.9281      77 -54.1648      78 -54.3877      79 -54.0720      80 -54.4439
      81 -54.2989      82 -51.6593      83 -53.9314      84 -54.1689      85 -58.8808
      86 -59.7125      87 -58.8831      88 -58.7529
```

Here p = −0.563, and C = −0.054 V with a scatter of 0.093 V, so the correction is 0.059 − 0.2554 × (0.437)² + 0.2554 × (−0.563)² − (−0.563)(−0.054) − (−1)(0.053) = +0.114 eV. Charge 0 then relaxes by (−809.5518 + (0.114)) − (−809.9124 + (0.000)) = 0.47 eV.

The level is the difference of the two formation energies, −1.92 − (−1.98) = 0.06 eV above the valence band. At charge +1 a hole is on a host Se 7.0 Å away. A carrier spread out at the other charge's atoms, so the marked energies may be only bounds, with no band shape.

| The carrier comes from or goes to the | Zero-phonon line (eV) | Absorption (eV) | Emission (eV) | Width at 300 K (eV) |
|---|---|---|---|---|
| conduction band | 1.35 − 0.06 = 1.29 | 1.29 + 0.39 = 1.69 ± 0.23 or more | 1.29 − 0.47 = 0.82 ± 0.30 |  |
| valence band | 0.06 | 0.06 + 0.47 = 0.53 ± 0.30 | 0.06 − 0.39 = −0.33 ± 0.23 or less (so no light) |  |

### The V-on-Mg antisite (0/−1)

Among the native defects, the two relaxed states gave these values.

| State | E_defect − E_perfect (eV) | Far atoms' constant (V) | E_corr (eV) | E_f against the pure elements, at E_F = 0 (eV) |
|---|---|---|---|---|
| V-on-Mg antisite at 0 | −6.950 | 0.000 | 0.000 | −1.92 |
| V-on-Mg antisite at −1 | −2.345 | −0.022 | 0.089 | −1.18 |

At charge 0, with the atoms of charge −1, VASP ended with these iterations and levels, in eV.

```
       N       E                     dE             d eps       ncg     rms          rms(c)
...
DAV:  50    -0.809630953737E+03   -0.18214E-02   -0.63685E-03  1408   0.208E-01    0.602E-01
DAV:  51    -0.809632495234E+03   -0.15415E-02   -0.16566E-02  1504   0.334E-01    0.501E-01
DAV:  52    -0.809633598062E+03   -0.11028E-02   -0.19268E-03  1112   0.135E-01    0.433E-01
DAV:  53    -0.809634247484E+03   -0.64942E-03   -0.17130E-03  1288   0.102E-01    0.401E-01
DAV:  54    -0.809634660751E+03   -0.41327E-03   -0.82319E-04  1048   0.741E-02    0.358E-01
DAV:  55    -0.809634819314E+03   -0.15856E-03   -0.29675E-04   752   0.440E-02
   1 F= -.80963482E+03 E0= -.80963482E+03  d E =-.536408E-13  mag=     3.0000

  free  energy   TOTEN  =      -809.63481931 eV
  energy  without entropy=     -809.63481931  energy(sigma->0) =     -809.63481931

 spin component 1
 k-point     1 :       0.2300   -0.2300    0.2080
  band No.  band energies     occupation
    265       3.5161      1.00000
    266       3.5960      1.00000
    267       3.7897      1.00000
    268       3.8367      1.00000
    269       3.8398      1.00000
    270       3.8861      1.00000
    271       5.2705      0.00000
    272       5.3686      0.00000
    273       5.4377      0.00000
    274       5.6152      0.00000
    275       5.6284      0.00000
    276       5.7058      0.00000
 spin component 2
 k-point     1 :       0.2300   -0.2300    0.2080
  band No.  band energies     occupation
    262       3.5272      1.00000
    263       3.6026      1.00000
    264       3.7957      1.00000
    265       3.8307      1.00000
    266       3.8450      1.00000
    267       3.8774      1.00000
    268       5.3555      0.00000
    269       5.4457      0.00000
    270       5.5099      0.00000
    271       5.6416      0.00000
    272       5.6877      0.00000
    273       5.7572      0.00000
```

This single point took 8 min of wall time on 16 CPU cores. Its potentials at the atoms were these, and are compared with those of the old charge's relaxed cell. Its atoms are Mg 1 to 19, S 20 to 67, V 68 to 84 and Se 85 to 88.

```
       1 -39.9119       2 -40.2142       3 -40.3456       4 -40.6066       5 -40.2507
       6 -39.9568       7 -40.1835       8 -40.2924       9 -40.6958      10 -40.3605
      11 -40.0387      12 -40.3234      13 -40.6191      14 -40.3526      15 -39.9319
      16 -40.1974      17 -40.2285      18 -40.6444      19 -40.2554      20 -89.7098
      21 -90.2738      22 -89.4562      23 -88.9890      24 -90.2504      25 -89.6044
      26 -89.1082      27 -89.8588      28 -89.1536      29 -89.6488      30 -89.1048
      31 -89.5708      32 -89.7245      33 -90.2584      34 -89.1881      35 -89.2407
      36 -90.2364      37 -89.9177      38 -89.1655      39 -89.6183      40 -89.2092
      41 -89.9227      42 -89.1242      43 -89.6230      44 -89.6315      45 -90.2782
      46 -89.1707      47 -89.0166      48 -90.3064      49 -89.6238      50 -89.0733
      51 -89.5909      52 -89.4522      53 -89.6127      54 -89.0684      55 -89.5995
      56 -89.7417      57 -90.2421      58 -89.2279      59 -89.0082      60 -90.2293
      61 -89.6901      62 -89.1355      63 -89.5897      64 -89.1548      65 -89.5821
      66 -89.0222      67 -89.5882      68 -54.1985      69 -54.3066      70 -54.5423
      71 -54.4125      72 -54.3383      73 -54.2416      74 -54.0166      75 -54.3316
      76 -51.9763      77 -54.3028      78 -54.2550      79 -53.9754      80 -54.3216
      81 -54.2051      82 -54.2289      83 -54.0168      84 -54.2910      85 -58.8129
      86 -58.7736      87 -58.7652      88 -58.7494
```

Here p = 0.563, and C = 0.044 V with a scatter of 0.108 V, so the correction is 0.089 − 0.2554 × (−0.437)² + 0.2554 × (0.563)² − (0.563)(0.044) − (+1)(−0.022) = +0.119 eV. Charge 0 then relaxes by (−809.6348 + (0.119)) − (−809.9124 + (0.000)) = 0.40 eV.

At charge −1, with the atoms of charge 0, VASP ended with these iterations and levels, in eV.

```
       N       E                     dE             d eps       ncg     rms          rms(c)
...
DAV:  48    -0.805020879639E+03    0.10988E-02   -0.74000E-04  1016   0.836E-02    0.513E-01
DAV:  49    -0.805021260349E+03   -0.38071E-03   -0.15653E-04   656   0.408E-02    0.520E-01
DAV:  50    -0.805020772461E+03    0.48789E-03   -0.13491E-04   608   0.453E-02    0.525E-01
DAV:  51    -0.805019991984E+03    0.78048E-03   -0.11511E-03  1200   0.789E-02    0.504E-01
DAV:  52    -0.805021854830E+03   -0.18628E-02   -0.19149E-03  1344   0.148E-01    0.524E-01
DAV:  53    -0.805022028121E+03   -0.17329E-03   -0.11167E-03  1224   0.784E-02
   1 F= -.80502203E+03 E0= -.80502203E+03  d E =-.382353E-13  mag=     4.0000

  free  energy   TOTEN  =      -805.02202812 eV
  energy  without entropy=     -805.02202812  energy(sigma->0) =     -805.02202812

 spin component 1
 k-point     1 :       0.2300   -0.2300    0.2080
  band No.  band energies     occupation
    266       3.7353      1.00000
    267       3.7856      1.00000
    268       3.8323      1.00000
    269       3.9421      1.00000
    270       3.9799      1.00000
    271       4.1923      1.00000
    272       5.2750      0.00000
    273       5.3589      0.00000
    274       5.4807      0.00000
    275       5.6145      0.00000
    276       5.7130      0.00000
    277       5.8666      0.00000
 spin component 2
 k-point     1 :       0.2300   -0.2300    0.2080
  band No.  band energies     occupation
    262       3.5020      1.00000
    263       3.5511      1.00000
    264       3.7235      1.00000
    265       3.7504      1.00000
    266       3.7933      1.00000
    267       3.9171      1.00000
    268       5.3072      0.00000
    269       5.3918      0.00000
    270       5.4828      0.00000
    271       5.5841      0.00000
    272       5.6616      0.00000
    273       5.7258      0.00000
```

This single point took 6 min of wall time on 16 CPU cores. Its potentials at the atoms were these, and are compared with those of the old charge's relaxed cell. Its atoms are Mg 1 to 19, S 20 to 67, V 68 to 84 and Se 85 to 88.

```
       1 -39.8312       2 -40.1380       3 -40.2158       4 -40.7507       5 -40.2091
       6 -40.0984       7 -40.3200       8 -40.4510       9 -40.7751      10 -40.3901
      11 -40.0690      12 -40.3272      13 -40.7364      14 -40.4138      15 -40.0350
      16 -40.3410      17 -40.3309      18 -40.5865      19 -40.2452      20 -89.8035
      21 -90.3629      22 -89.3433      23 -89.1119      24 -90.2979      25 -89.6496
      26 -89.2360      27 -89.7785      28 -88.5654      29 -89.7533      30 -89.1201
      31 -89.6591      32 -89.6984      33 -90.3883      34 -89.2036      35 -89.1336
      36 -90.3904      37 -89.7696      38 -89.2414      39 -89.7798      40 -89.3165
      41 -89.7721      42 -89.2118      43 -89.7261      44 -89.6480      45 -90.3113
      46 -88.6175      47 -89.1800      48 -90.3380      49 -89.7675      50 -89.1971
      51 -89.3395      52 -89.3062      53 -89.6961      54 -89.0713      55 -89.7139
      56 -89.7733      57 -90.3946      58 -89.3243      59 -88.6541      60 -90.3562
      61 -89.2699      62 -89.0533      63 -89.7185      64 -89.2018      65 -89.1487
      66 -89.0347      67 -89.6547      68 -54.0034      69 -54.3217      70 -54.1807
      71 -54.4458      72 -54.3436      73 -54.3362      74 -54.1289      75 -54.4214
      76 -51.8574      77 -54.3154      78 -54.1190      79 -50.9450      80 -54.2758
      81 -54.0749      82 -54.3686      83 -54.1201      84 -54.3797      85 -58.8858
      86 -58.9095      87 -58.8124      88 -58.8694
```

Here p = 0.000, and C = 0.006 V with a scatter of 0.028 V, so the correction is 0.000 − 0.2554 × (0.000)² + 0.2554 × (−1.000)² − (−1.000)(0.006) − (−1)(0.000) = +0.261 eV. Charge −1 then relaxes by (−805.0220 + (0.261)) − (−805.3079 + (0.089)) = 0.46 eV.

The level is the difference of the two formation energies, −1.18 − (−1.92) = 0.73 eV above the valence band. Between the two relaxed structures the atoms move by ΔQ = √(Σ m Δr²) = 1.48 amu^½ Å, and the furthest by 0.09 Å. ΔQ counts only the supercell's atoms, so the frequency takes the relaxation energies E′ before any correction, 0.278 eV at charge 0 and 0.286 eV at −1. Taking that one coordinate as harmonic, ħω = ħ√(2E′)/ΔQ is then 32.5 and 33.0 meV. The Huang–Rhys factors, the corrected energies over those, are 12.2 and 13.9. An emission band's width is √(8 ln 2) S_g ħω_g √(coth(ħω_e/2kT)/S_e), where g is the state that it ends in and e the one that it starts from.

| The carrier comes from or goes to the | Zero-phonon line (eV) | Absorption (eV) | Emission (eV) | Width at 300 K (eV) |
|---|---|---|---|---|
| conduction band | 1.35 − 0.73 = 0.62 | 0.62 + 0.40 = 1.02 ± 0.14 | 0.62 − 0.46 = 0.16 ± 0.13 | 0.41 |
| valence band | 0.73 | 0.73 + 0.46 = 1.19 ± 0.13 | 0.73 − 0.40 = 0.34 ± 0.14 | 0.33 |

### The S-on-Se antisite (0/−1)

Among the native defects, the two relaxed states gave these values.

| State | E_defect − E_perfect (eV) | Far atoms' constant (V) | E_corr (eV) | E_f against the pure elements, at E_F = 0 (eV) |
|---|---|---|---|---|
| S-on-Se antisite at 0 | 6.242 | 0.000 | 0.000 | −0.04 |
| S-on-Se antisite at −1 | 10.657 | −0.006 | 0.106 | 0.52 |

At charge 0, with the atoms of charge −1, VASP ended with these iterations and levels, in eV.

```
       N       E                     dE             d eps       ncg     rms          rms(c)
...
DAV:  46    -0.796451366902E+03   -0.65527E-03   -0.31415E-02  1408   0.365E-01    0.187E-01
DAV:  47    -0.796453272718E+03   -0.19058E-02   -0.46688E-03  1304   0.159E-01    0.132E-01
DAV:  48    -0.796453901608E+03   -0.62889E-03   -0.30747E-03  1192   0.104E-01    0.129E-01
DAV:  49    -0.796454454063E+03   -0.55246E-03   -0.31606E-03  1272   0.105E-01    0.124E-01
DAV:  50    -0.796453851644E+03    0.60242E-03   -0.20259E-03  1192   0.123E-01    0.111E-01
DAV:  51    -0.796453969709E+03   -0.11806E-03   -0.92542E-05   624   0.278E-02
   1 F= -.79645397E+03 E0= -.79645397E+03  d E =-.221910E-25  mag=    -0.0000

  free  energy   TOTEN  =      -796.45396971 eV
  energy  without entropy=     -796.45396971  energy(sigma->0) =     -796.45396971

 spin component 1
 k-point     1 :       0.2300   -0.2300    0.2080
  band No.  band energies     occupation
    259       3.4506      1.00000
    260       3.5311      1.00000
    261       3.6758      1.00000
    262       3.7347      1.00000
    263       3.8104      1.00000
    264       3.8328      1.00000
    265       5.1083      0.00000
    266       5.4329      0.00000
    267       5.5144      0.00000
    268       5.6140      0.00000
    269       5.6548      0.00000
    270       5.7319      0.00000
 spin component 2
 k-point     1 :       0.2300   -0.2300    0.2080
  band No.  band energies     occupation
    259       3.4497      1.00000
    260       3.5278      1.00000
    261       3.6836      1.00000
    262       3.7360      1.00000
    263       3.8059      1.00000
    264       3.8357      1.00000
    265       5.3469      0.00000
    266       5.4296      0.00000
    267       5.4543      0.00000
    268       5.6121      0.00000
    269       5.6425      0.00000
    270       5.7230      0.00000
```

This single point took 6 min of wall time on 16 CPU cores. Its potentials at the atoms were these, and are compared with those of the old charge's relaxed cell. Its atoms are Mg 1 to 20, S 21 to 69, V 70 to 85 and Se 86 to 88.

```
       1 -39.9837       2 -40.1935       3 -40.2615       4 -40.7351       5 -40.2886
       6 -39.9438       7 -40.2375       8 -40.2914       9 -40.6348      10 -40.2534
      11 -39.9799      12 -40.2205      13 -40.2813      14 -40.7630      15 -40.2841
      16 -39.9750      17 -40.3265      18 -40.3762      19 -40.7036      20 -40.2947
      21 -89.6905      22 -90.3019      23 -89.1962      24 -89.0266      25 -90.4655
      26 -89.6631      27 -89.1641      28 -89.6310      29 -89.1776      30 -89.6333
      31 -89.0727      32 -89.6148      33 -89.6849      34 -90.2795      35 -89.2240
      36 -88.9939      37 -90.2849      38 -89.6256      39 -89.1468      40 -89.6140
      41 -89.1854      42 -89.6305      43 -89.0518      44 -89.6081      45 -89.8797
      46 -90.4694      47 -89.2519      48 -89.0418      49 -90.2971      50 -89.6761
      51 -89.3762      52 -89.6179      53 -89.1738      54 -89.8274      55 -89.0876
      56 -89.6354      57 -90.9156      58 -89.7060      59 -90.4771      60 -89.2549
      61 -89.0314      62 -90.3445      63 -89.6784      64 -89.1773      65 -89.7955
      66 -89.2644      67 -89.6343      68 -89.0648      69 -89.5849      70 -54.2531
      71 -54.2372      72 -54.0207      73 -54.3189      74 -54.2219      75 -54.2683
      76 -54.0405      77 -54.3469      78 -54.2499      79 -54.2789      80 -54.0923
      81 -54.3415      82 -54.3586      83 -54.4119      84 -54.1168      85 -54.8646
      86 -58.7897      87 -58.8042      88 -58.9084
```

Here p = 0.563, and C = 0.059 V with a scatter of 0.099 V, so the correction is 0.106 − 0.2554 × (−0.437)² + 0.2554 × (0.563)² − (0.563)(0.059) − (+1)(−0.006) = +0.111 eV. Charge 0 then relaxes by (−796.4540 + (0.111)) − (−796.7205 + (0.000)) = 0.38 eV.

At charge −1, with the atoms of charge 0, VASP ended with these iterations and levels, in eV.

```
       N       E                     dE             d eps       ncg     rms          rms(c)
...
DAV:  45    -0.791873060945E+03    0.85020E-03   -0.42527E-03  1448   0.212E-01    0.132E-01
DAV:  46    -0.791874687004E+03   -0.16261E-02   -0.77312E-03  1384   0.231E-01    0.151E-01
DAV:  47    -0.791875717100E+03   -0.10301E-02   -0.10925E-02  1392   0.240E-01    0.172E-01
DAV:  48    -0.791876568177E+03   -0.85108E-03   -0.24090E-03  1240   0.117E-01    0.146E-01
DAV:  49    -0.791876016043E+03    0.55213E-03   -0.99510E-04   984   0.104E-01    0.131E-01
DAV:  50    -0.791876063281E+03   -0.47238E-04   -0.14374E-04   616   0.343E-02
   1 F= -.79187606E+03 E0= -.79187606E+03  d E =-.525139E-39  mag=     1.0000

  free  energy   TOTEN  =      -791.87606328 eV
  energy  without entropy=     -791.87606328  energy(sigma->0) =     -791.87606328

 spin component 1
 k-point     1 :       0.2300   -0.2300    0.2080
  band No.  band energies     occupation
    260       3.6897      1.00000
    261       3.7423      1.00000
    262       3.7840      1.00000
    263       3.9036      1.00000
    264       3.9627      1.00000
    265       4.1283      1.00000
    266       5.2818      0.00000
    267       5.4038      0.00000
    268       5.4440      0.00000
    269       5.6040      0.00000
    270       5.8075      0.00000
    271       5.8633      0.00000
 spin component 2
 k-point     1 :       0.2300   -0.2300    0.2080
  band No.  band energies     occupation
    259       3.4675      1.00000
    260       3.5398      1.00000
    261       3.6987      1.00000
    262       3.7184      1.00000
    263       3.7649      1.00000
    264       3.7943      1.00000
    265       5.3144      0.00000
    266       5.3864      0.00000
    267       5.4558      0.00000
    268       5.5993      0.00000
    269       5.6482      0.00000
    270       5.7219      0.00000
```

This single point took 7 min of wall time on 16 CPU cores. Its potentials at the atoms were these, and are compared with those of the old charge's relaxed cell. Its atoms are Mg 1 to 20, S 21 to 69, V 70 to 85 and Se 86 to 88.

```
       1 -39.9126       2 -40.1343       3 -40.2252       4 -40.8091       5 -40.2244
       6 -40.1257       7 -40.3641       8 -40.4680       9 -40.7929      10 -40.4148
      11 -40.0578      12 -40.3186      13 -40.2922      14 -40.7766      15 -40.4293
      16 -40.0735      17 -40.3532      18 -40.3503      19 -40.6066      20 -40.2659
      21 -89.8445      22 -90.4058      23 -89.3741      24 -89.1153      25 -90.5438
      26 -89.6728      27 -89.2974      28 -89.7593      29 -88.5889      30 -89.7659
      31 -89.1286      32 -89.6799      33 -89.7085      34 -90.4145      35 -89.2478
      36 -89.1185      37 -90.4222      38 -89.7827      39 -89.2799      40 -89.7677
      41 -89.3388      42 -89.7963      43 -89.2266      44 -89.7170      45 -89.6612
      46 -90.5305      47 -88.6542      48 -89.1950      49 -90.3538      50 -89.7633
      51 -89.2322      52 -89.3287      53 -89.3347      54 -89.6913      55 -89.1045
      56 -89.7224      57 -90.9236      58 -89.7782      59 -90.3821      60 -89.3398
      61 -88.7009      62 -90.3586      63 -89.1951      64 -89.0485      65 -89.7030
      66 -89.2091      67 -89.1816      68 -89.0752      69 -89.4428      70 -54.0379
      71 -54.3466      72 -54.1777      73 -54.4394      74 -54.3693      75 -54.3545
      76 -54.1305      77 -54.4725      78 -54.3753      79 -54.0800      80 -50.9602
      81 -54.2748      82 -54.0989      83 -54.3869      84 -54.1536      85 -54.3421
      86 -58.8986      87 -58.9137      88 -58.8548
```

Here p = 0.000, and C = 0.007 V with a scatter of 0.018 V, so the correction is 0.000 − 0.2554 × (0.000)² + 0.2554 × (−1.000)² − (−1.000)(0.007) − (−1)(0.000) = +0.263 eV. Charge −1 then relaxes by (−791.8761 + (0.263)) − (−792.3057 + (0.106)) = 0.59 eV.

The level is the difference of the two formation energies, 0.52 − (−0.04) = 0.56 eV above the valence band. Between the two relaxed structures the atoms move by ΔQ = √(Σ m Δr²) = 1.66 amu^½ Å, and the furthest by 0.11 Å. ΔQ counts only the supercell's atoms, so the frequency takes the relaxation energies E′ before any correction, 0.266 eV at charge 0 and 0.430 eV at −1. Taking that one coordinate as harmonic, ħω = ħ√(2E′)/ΔQ is then 28.4 and 36.0 meV. The Huang–Rhys factors, the corrected energies over those, are 13.3 and 16.3. An emission band's width is √(8 ln 2) S_g ħω_g √(coth(ħω_e/2kT)/S_e), where g is the state that it ends in and e the one that it starts from.

| The carrier comes from or goes to the | Zero-phonon line (eV) | Absorption (eV) | Emission (eV) | Width at 300 K (eV) |
|---|---|---|---|---|
| conduction band | 1.35 − 0.56 = 0.79 | 0.79 + 0.38 = 1.17 ± 0.07 | 0.79 − 0.59 = 0.21 ± 0.03 | 0.54 |
| valence band | 0.56 | 0.56 + 0.59 = 1.15 ± 0.03 | 0.56 − 0.38 = 0.18 ± 0.07 | 0.28 |

### The V interstitial (+2/+1)

Among the native defects, the two relaxed states gave these values.

| State | E_defect − E_perfect (eV) | Far atoms' constant (V) | E_corr (eV) | E_f against the pure elements, at E_F = 0 (eV) |
|---|---|---|---|---|
| V interstitial at +2 | −22.335 | −0.088 | 0.623 | −4.74 |
| V interstitial at +1 | −17.932 | −0.109 | 0.220 | −4.69 |

At charge +2, with the atoms of charge +1, VASP ended with these iterations and levels, in eV.

```
       N       E                     dE             d eps       ncg     rms          rms(c)
...
DAV:  25    -0.824845127323E+03   -0.30446E-02   -0.73165E-03  1416   0.214E-01    0.184E-01
DAV:  26    -0.824846373030E+03   -0.12457E-02   -0.18457E-03  1288   0.106E-01    0.168E-01
DAV:  27    -0.824846860699E+03   -0.48767E-03   -0.21498E-04   672   0.427E-02    0.158E-01
DAV:  28    -0.824849114279E+03   -0.22536E-02   -0.42313E-03  1400   0.163E-01    0.164E-01
DAV:  29    -0.824850961756E+03   -0.18475E-02   -0.30677E-03  1360   0.141E-01    0.164E-01
DAV:  30    -0.824851129541E+03   -0.16778E-03   -0.23717E-04   688   0.569E-02
   1 F= -.82485113E+03 E0= -.82485099E+03  d E =-.288917E-03  mag=     1.0000

  free  energy   TOTEN  =      -824.85112954 eV
  energy  without entropy=     -824.85084062  energy(sigma->0) =     -824.85098508

 spin component 1
 k-point     1 :       0.2300   -0.2300    0.2080
  band No.  band energies     occupation
    264       3.5097      1.00000
    265       3.5883      1.00000
    266       3.6384      1.00000
    267       3.9393      1.00000
    268       3.9430      1.00000
    269       3.9978      0.99661
    270       4.0744      0.00339
    271       5.4667      0.00000
    272       5.5449      0.00000
    273       5.6413      0.00000
    274       5.7192      0.00000
    275       5.7942      0.00000
 spin component 2
 k-point     1 :       0.2300   -0.2300    0.2080
  band No.  band energies     occupation
    263       3.5224      1.00000
    264       3.6036      1.00000
    265       3.7010      1.00000
    266       3.9028      1.00000
    267       3.9299      1.00000
    268       3.9995      1.00000
    269       5.4234      0.00000
    270       5.4732      0.00000
    271       5.6713      0.00000
    272       5.7512      0.00000
    273       5.7655      0.00000
    274       5.8474      0.00000
```

This single point took 7 min of wall time on 16 CPU cores. Its potentials at the atoms were these, and are compared with those of the old charge's relaxed cell. Its atoms are Mg 1 to 20, S 21 to 68, V 69 to 85 and Se 86 to 89.

```
       1 -39.6567       2 -39.9765       3 -40.1088       4 -40.4663       5 -40.0176
       6 -39.9226       7 -40.0363       8 -40.3388       9 -40.4860      10 -40.1587
      11 -39.8002      12 -40.1922      13 -40.0293      14 -40.6160      15 -40.0260
      16 -39.9163      17 -40.3047      18 -40.1944      19 -40.5414      20 -39.9693
      21 -89.5773      22 -90.0381      23 -89.0946      24 -89.1420      25 -90.1116
      26 -89.5542      27 -89.1914      28 -89.4030      29 -88.9898      30 -89.3829
      31 -88.9463      32 -89.7937      33 -89.5112      34 -90.1580      35 -89.1980
      36 -88.8400      37 -90.1756      38 -89.5189      39 -88.9407      40 -89.6629
      41 -89.5869      42 -89.4976      43 -89.6263      44 -89.5125      45 -89.5472
      46 -90.1202      47 -88.9511      48 -88.8553      49 -90.2131      50 -89.6731
      51 -89.1084      52 -89.1998      53 -89.0849      54 -89.4294      55 -88.8265
      56 -89.6987      57 -89.5781      58 -90.6909      59 -89.0813      60 -88.7310
      61 -90.8977      62 -89.5331      63 -89.1260      64 -89.5781      65 -89.0232
      66 -89.3417      67 -88.9053      68 -89.5836      69 -54.2400      70 -54.0586
      71 -53.8843      72 -54.2025      73 -54.3326      74 -54.5208      75 -54.1898
      76 -54.2626      77 -54.2573      78 -54.2586      79 -53.8448      80 -51.6131
      81 -54.0643      82 -54.2390      83 -53.8954      84 -54.2971      85 -53.5306
      86 -58.7840      87 -58.7687      88 -58.6600      89 -60.0150
```

Here p = −0.563, and C = 0.047 V with a scatter of 0.058 V, so the correction is 0.220 − 0.2554 × (0.437)² + 0.2554 × (1.437)² − (1.437)(0.047) − (+1)(−0.109) = +0.740 eV. Charge +2 then relaxes by (−824.8510 + (0.740)) − (−825.2974 + (0.623)) = 0.56 eV.

At charge +1, with the atoms of charge +2, VASP ended with these iterations and levels, in eV.

```
       N       E                     dE             d eps       ncg     rms          rms(c)
...
DAV:  53    -0.820506345567E+03    0.48643E-03   -0.12198E-04   624   0.638E-02    0.108E-01
DAV:  54    -0.820506534896E+03   -0.18933E-03   -0.41151E-05   592   0.293E-02    0.100E-01
DAV:  55    -0.820507570325E+03   -0.10354E-02   -0.74935E-03  1376   0.235E-01    0.139E-01
DAV:  56    -0.820508518790E+03   -0.94847E-03   -0.12247E-03   960   0.848E-02    0.119E-01
DAV:  57    -0.820508818206E+03   -0.29942E-03   -0.20007E-04   672   0.384E-02    0.116E-01
DAV:  58    -0.820508972592E+03   -0.15439E-03   -0.13831E-04   656   0.331E-02
   1 F= -.82050897E+03 E0= -.82050897E+03  d E =-.687521E-16  mag=     2.0000

  free  energy   TOTEN  =      -820.50897259 eV
  energy  without entropy=     -820.50897259  energy(sigma->0) =     -820.50897259

 spin component 1
 k-point     1 :       0.2300   -0.2300    0.2080
  band No.  band energies     occupation
    265       3.5120      1.00000
    266       3.6791      1.00000
    267       3.9313      1.00000
    268       3.9762      1.00000
    269       4.0037      1.00000
    270       4.7826      1.00000
    271       5.4849      0.00000
    272       5.5047      0.00000
    273       5.5719      0.00000
    274       5.6241      0.00000
    275       5.7894      0.00000
    276       5.8274      0.00000
 spin component 2
 k-point     1 :       0.2300   -0.2300    0.2080
  band No.  band energies     occupation
    263       3.6121      1.00000
    264       3.7271      1.00000
    265       3.9426      1.00000
    266       3.9858      1.00000
    267       3.9966      1.00000
    268       4.7121      1.00000
    269       5.4642      0.00000
    270       5.5304      0.00000
    271       5.6265      0.00000
    272       5.7061      0.00000
    273       5.7462      0.00000
    274       5.9637      0.00000
```

This single point took 7 min of wall time on 16 CPU cores. Its potentials at the atoms were these, and are compared with those of the old charge's relaxed cell. Its atoms are Mg 1 to 20, S 21 to 68, V 69 to 85 and Se 86 to 89.

```
       1 -39.7864       2 -40.1284       3 -40.2342       4 -40.5562       5 -40.1604
       6 -39.8453       7 -40.0959       8 -40.3577       9 -40.5582      10 -40.2340
      11 -39.8535      12 -40.2280      13 -40.1955      14 -40.5247      15 -40.1670
      16 -39.9409      17 -40.2131      18 -40.2490      19 -40.5119      20 -40.0381
      21 -89.6787      22 -89.9041      23 -89.1905      24 -89.2189      25 -90.1641
      26 -89.5573      27 -89.0810      28 -89.5268      29 -89.0949      30 -89.4751
      31 -89.0556      32 -89.3412      33 -89.4842      34 -90.1028      35 -89.3203
      36 -88.9624      37 -89.9828      38 -89.6072      39 -89.0574      40 -89.6666
      41 -89.4588      42 -89.5815      43 -89.4629      44 -89.4487      45 -89.5425
      46 -90.1535      47 -89.0872      48 -88.8914      49 -90.2075      50 -89.6581
      51 -89.0292      52 -89.2234      53 -89.1886      54 -89.5238      55 -88.9686
      56 -89.5069      57 -89.6291      58 -90.1701      59 -89.1361      60 -88.8783
      61 -90.2556      62 -89.6179      63 -89.0306      64 -89.4293      65 -89.1107
      66 -89.3851      67 -89.0423      68 -89.4190      69 -54.2641      70 -54.1689
      71 -53.9848      72 -54.2600      73 -54.4002      74 -54.3092      75 -54.2368
      76 -54.2299      77 -54.3274      78 -54.2258      79 -53.8846      80 -51.5625
      81 -54.1585      82 -54.1396      83 -53.9139      84 -54.1616      85 -52.3893
      86 -58.6165      87 -58.5515      88 -58.6722      89 -59.0860
```

Here p = −1.127, and C = −0.037 V with a scatter of 0.063 V, so the correction is 0.623 − 0.2554 × (0.873)² + 0.2554 × (−0.127)² − (−0.127)(−0.037) − (−1)(−0.088) = +0.339 eV. Charge +1 then relaxes by (−820.5090 + (0.339)) − (−820.8942 + (0.220)) = 0.50 eV.

The level is the difference of the two formation energies, −4.69 − (−4.74) = 0.04 eV above the valence band. Between the two relaxed structures the atoms move by ΔQ = √(Σ m Δr²) = 4.34 amu^½ Å, and the furthest by 0.39 Å. At charge +2 a hole is on a host Se 2.9 Å away. ΔQ counts only the supercell's atoms, so the frequency takes the relaxation energies E′ before any correction, 0.446 eV at charge +2 and 0.385 eV at +1. Taking that one coordinate as harmonic, ħω = ħ√(2E′)/ΔQ is then 14.1 and 13.1 meV. The Huang–Rhys factors, the corrected energies over those, are 40.1 and 38.6. An emission band's width is √(8 ln 2) S_g ħω_g √(coth(ħω_e/2kT)/S_e), where g is the state that it ends in and e the one that it starts from.

| The carrier comes from or goes to the | Zero-phonon line (eV) | Absorption (eV) | Emission (eV) | Width at 300 K (eV) |
|---|---|---|---|---|
| conduction band | 1.35 − 0.04 = 1.31 | 1.31 + 0.56 = 1.88 ± 0.53 | 1.31 − 0.50 = 0.81 ± 0.52 | 0.36 |
| valence band | 0.04 | 0.04 + 0.50 = 0.55 ± 0.52 | 0.04 − 0.56 = −0.52 ± 0.53 (so no light) |  |

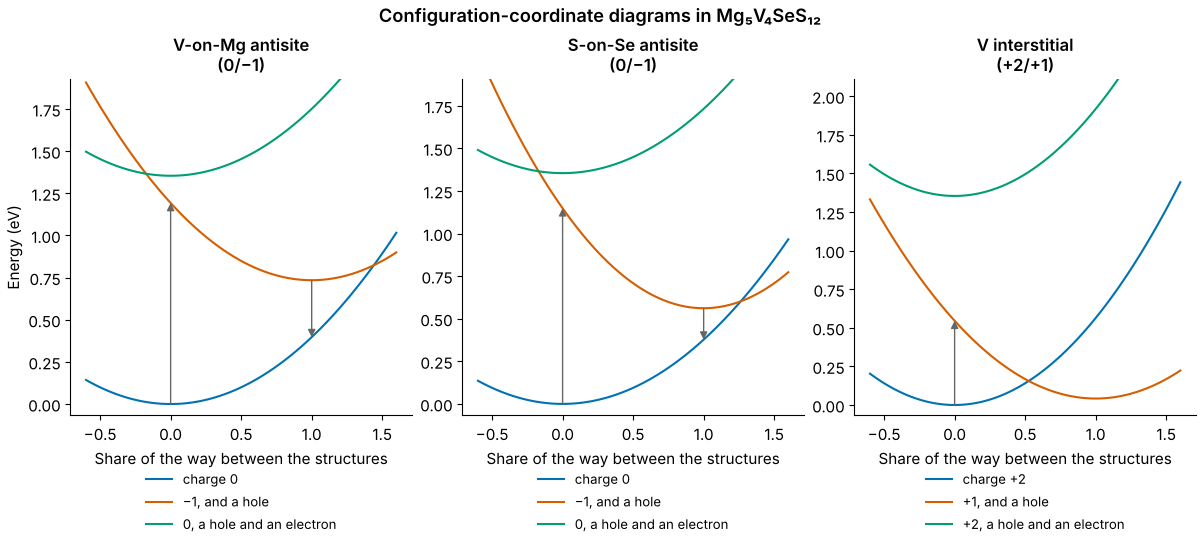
For three transitions that have a band shape, each charge state's energy along the straight line between the two relaxed structures, drawn as a parabola through its two calculated points. The arrow up is absorption of an electron from the valence band into the defect, and any arrow down is emission as a hole is caught. The green curve is the blue one raised by the gap.

### Limits

Only two points fix each parabola, so a large change of structure is described roughly. No transition's strength was calculated, nor the rate at which it would pass without light, so these are where bands would lie and not how bright they would be. An absorption above the gap would be hidden by the crystal's own. The error bars leave out the cell's size and the functional. The S-on-Se antisite (+1/0) is left out, as the orbital that would be filled or emptied is centred far from the defect.

Further known sources of error: a numerical error that none of the above covers.
